# Simulated properties of MnSn4HN3, polymorph S1685

The nominal charges in MnSn4HN3 are Mn +2, Sn +2, H -1 and N -3. A structure search gave the polymorphs and their orderings their names. “The learned potential” is the interatomic potential of that search. Our DFT code, like VASP, is a plane-wave DFT code. These logs supplement a report on the compound, whose other calculations supply the inputs that aren't derived here.

S1685, an ordered state, as relaxed in r²SCAN+rVV10 with no U, in fractional coordinates:
P1; a 3.294, b 5.724, c 18.984, α 98.1, β 94.7, γ 90.1
Mn 0.741 0.112 0.499
Mn 0.237 0.615 0.502
Sn 0.126 0.686 0.238
Sn 0.399 0.426 0.835
Sn 0.310 0.014 0.647
Sn 0.116 0.223 0.356
Sn 0.052 0.163 0.195
Sn 0.898 0.924 0.833
Sn 0.806 0.514 0.646
Sn 0.690 0.724 0.374
H 0.951 0.301 0.946
H 0.451 0.820 0.946
N 0.501 0.634 0.057
N 0.925 0.283 0.891
N 0.255 0.963 0.530
N 0.499 0.440 0.045
N 0.425 0.788 0.891
N 0.750 0.457 0.529
Mn has 3 N at 1.98–1.99 Å; Sn has 0 to 3 N at 2.18–2.20 Å; H–N contacts of 1.02 Å; N–N contacts of 1.10 Å.
By those neighbours, the Mn polyhedra share corners with one another and form sheets; the Sn polyhedra share corners with one another and form isolated groups and sheets. All the bonds between cations and anions together form isolated groups and sheets.

A calculation below may use another cell or other axes, or relax the structure again.

## Magnetism of MnSn4HN3, polymorph S1685

These runs look for the magnetic ground state. They fix a Hubbard U, try several fillings of the open shells, and go on to compare spin orders where there are any to compare.

Starting structure, polymorph S1685, as r²SCAN+rVV10 relaxed it
atoms  volume (Å³ an atom)
18     19.616

Our DFT code, linear response in r²SCAN+U, polymorph S1685, in a first state, with U in = Mn 4.0 eV, cell repeated 2×2×1
Crystal: 72 atoms, lattice volume = 1412.340 Å³
Mn (atom 8 and its equivalents): n₀ = 5.2162, χ₀ = -0.1520 eV⁻¹, χ = -0.0826 eV⁻¹, U = 5.512 eV
Mn (atom 9 and its equivalents): n₀ = 5.2176, χ₀ = -0.1492 eV⁻¹, χ = -0.0816 eV⁻¹, U = 5.541 eV

Our DFT code, linear response in r²SCAN+U, polymorph S1685, in the lowest state of the search below, with U in = Mn 5.53 eV, cell repeated 2×2×1
Crystal: 72 atoms, lattice volume = 1412.340 Å³
Mn (atom 8 and its equivalents): n₀ = 5.1913, χ₀ = -0.1195 eV⁻¹, χ = -0.0708 eV⁻¹, U = 5.751 eV
Mn (atom 9 and its equivalents): n₀ = 5.1923, χ₀ = -0.1166 eV⁻¹, χ = -0.0700 eV⁻¹, U = 5.710 eV



Occupation-matrix control in r²SCAN+U, polymorph S1685, Mn with 5 electrons: 5 of 5 starts converged (the shell has 1 high-spin filling), and the lowest 5 are listed
start                        above lowest (eV an ion)  gap (eV)  moments (μB)
↑ z2 xz yz x2-y2 xy, ↓ none  0.0000                    0.00      N |m| 0.00 to 0.24 Mn +3.85,+3.87
↑ z2 yz x2-y2 xy, ↓ z2       0.0000                    0.00      N |m| 0.00 to 0.24 Mn +3.85,+3.87
↑ z2 yz x2-y2 xy, ↓ x2-y2    0.0000                    0.00      N |m| 0.00 to 0.24 Mn +3.85,+3.87
↑ z2 x2-y2 xy, ↓ z2 x2-y2    2.2179                    0.00      N |m| 0.00 to 0.10 Mn +1.02,+0.99
↑ z2 yz x2-y2, ↓ z2 x2-y2    2.2517                    0.00      Mn +1.04,+0.96

Our DFT code, U-ramping in r²SCAN+U, polymorph S1685 (some columns)
ramp step   1: up U = 0.0000 eV  F+E_penalty+E_count = -58457.01423298 eV  (n_scf = 35, accepted)
ramp step   2: up U = 0.2500 eV  F+E_penalty+E_count = -58456.80969005 eV  (n_scf = 12, accepted)
ramp step   3: up U = 0.5000 eV  F+E_penalty+E_count = -58456.61131063 eV  (n_scf = 12, accepted)
ramp step   4: up U = 1.0000 eV  F+E_penalty+E_count = -58456.23200289 eV  (n_scf = 13, accepted)
ramp step   5: up U = 1.5000 eV  F+E_penalty+E_count = -58455.87439160 eV  (n_scf = 13, accepted)
ramp step   6: up U = 2.2500 eV  F+E_penalty+E_count = -58455.37494084 eV  (n_scf = 13, accepted)
ramp step   7: up U = 3.0000 eV  F+E_penalty+E_count = -58454.91544422 eV  (n_scf = 13, accepted)
ramp step   8: up U = 3.7500 eV  F+E_penalty+E_count = -58454.49167416 eV  (n_scf = 13, accepted)
ramp step   9: up U = 4.5000 eV  F+E_penalty+E_count = -58454.10006485 eV  (n_scf = 13, accepted)
ramp step  10: up U = 5.2500 eV  F+E_penalty+E_count = -58453.73780462 eV  (n_scf = 13, accepted)
ramp step  11: up U = 5.5300 eV  F+E_penalty+E_count = -58453.60973163 eV  (n_scf = 12, accepted)

The routes to the ground state at that U, polymorph S1685. Each is named for its start, which the run is free to leave. The fillings tried have the nominal charge's count of electrons, or one within an electron of it. Where none of them beat the state that the search began with, an element's lowest filling is that state's
route                          E (eV)        gap (eV)  moments (μB)
lowest of all                  -58453.60529  0.0       N +0.00,+0.00,-0.23,+0.00,+0.00,-0.24 Mn +3.85,+3.87
each element's lowest filling  -58453.60528  0.0       N +0.00,+0.00,-0.23,+0.00,+0.00,-0.24 Mn +3.85,+3.87
Our code's search              -58453.60526  0.0       N +0.00,+0.00,-0.23,+0.00,+0.00,-0.24 Mn +3.85,+3.87
U-ramping                      -58453.60527  0.0       N +0.00,+0.00,-0.23,+0.00,+0.00,-0.24 Mn +3.85,+3.87

The state that goes on, after relaxation of the cell and atoms in r²SCAN+U+D4, polymorph S1685
state      atoms  volume (Å³ an atom)  space group  E (eV)        gap (eV)  moments (μB)
filling 1  18     21.049               P1           -58455.72085  0.0       N +0.00,+0.00,-0.14,+0.00,+0.00,-0.14 Mn +4.05,+4.06

The primitive cell to which the supercells and wavevectors below refer, and its spins, polymorph S1685
a =   3.2916  -0.0054  -0.0195  (Å; length 3.292)
b =  -0.0079   5.9423  -0.0204  (Å; length 5.942)
c =   1.4888   2.7802  19.3522  (Å; length 19.608)
element  fractional position   moment (μB)
Mn       0.2368 0.8819 0.4998  +4.05
Mn       0.7432 0.3756 0.4997  +4.06

Collinear spin orders in r²SCAN+U, polymorph S1685: the lowest 14 of 54, each against parallel spins in its own supercell (rows of the matrix on the primitive cell)
supercell    spins     above parallel (meV a primitive cell)  gap (eV)
102/012/004  uuuuuudd  0.618                                  0.00
101/011/002  uudd      1.307                                  0.00
102/012/004  uuuduudu  2.541                                  0.00
101/011/002  uddu      5.061                                  0.00
101/012/003  uuuudd    9.783                                  0.00
100/011/003  uuuddu    10.002                                 0.00
100/010/004  uuuuuuud  12.034                                 0.00
100/011/003  uuuddd    12.119                                 0.00
101/011/003  uuuddu    12.514                                 0.00
101/012/003  uuuddu    18.682                                 0.00
101/011/003  uuuudd    19.200                                 0.00
100/011/003  ududdu    21.353                                 0.00
100/012/004  uuuuuudd  25.621                                 0.00
101/012/003  ududdu    31.234                                 0.00

The order that is called the lowest from here on, polymorph S1685
uu in 100/010/001

Heisenberg fit, E = −Σ J s·s′ over pairs of unit spins within 13.5 Å, polymorph S1685: 54 orders, rms energy 54.172 meV, rms miss of an order that is left out 20.281 meV
pair   distance (Å)  pairs a cell  J (meV)         error (meV)
Mn–Mn  3.29–3.29     2             0.639           2.167
Mn–Mn  3.36–3.37     2             2.002           2.741
Mn–Mn  3.42–3.44     2             8.029           2.753
Mn–Mn  5.73–5.76     3             0.442           1.886
Mn–Mn  5.81–5.81     1             -0.710          3.726
Mn–Mn  5.94–5.94     2             -2.872          1.983
Mn–Mn  6.58–6.58     2             5.516           1.560
Mn–Mn  6.78–6.80     4             4.963           1.322
Mn–Mn  8.72–8.75     3             not determined
Mn–Mn  8.79–8.79     1             not determined
Mn–Mn  8.86–8.88     4             not determined
Mn–Mn  9.03–9.03     2             not determined
Mn–Mn  9.09–9.11     2             not determined
Mn–Mn  9.87–9.88     2             not determined
Mn–Mn  10.15–10.20   3             not determined
Mn–Mn  10.25–10.25   1             not determined
Mn–Mn  11.51–11.54   4             not determined
Mn–Mn  11.88–11.90   5             not determined
Mn–Mn  11.94–11.94   1             not determined
Mn–Mn  12.10–12.13   3             not determined
Mn–Mn  12.19–12.19   1             not determined
Mn–Mn  12.32–12.34   4             not determined
Mn–Mn  13.17–13.17   2             not determined

Our DFT code, HSE06, polymorph S1685, the lowest order, run in supercell 102/012/004
Crystal: 72 atoms, lattice volume = 1515.517 Å³
Magnetization: 36.0000 μB (366.0000 up, 330.0000 down)
Absolute magnetization: 39.9117 μB (∫|ρ↑−ρ↓|, with the PAW one-centre terms)
E sigma→0 (E₀):  -233422.189724 eV

Our DFT code, HSE06, polymorph S1685, a rival (uuuuuudd in 102/012/004), run in supercell 102/012/004
Crystal: 72 atoms, lattice volume = 1515.517 Å³
Magnetization: 17.9984 μB (356.9992 up, 339.0008 down)
Absolute magnetization: 39.6956 μB (∫|ρ↑−ρ↓|, with the PAW one-centre terms)
E sigma→0 (E₀):  -233422.481226 eV

Classical Monte Carlo on the fitted couplings, without anisotropy, polymorph S1685. Those that aren't determined keep the damped fit's own values. The order parameter m is the root of the spins' share in their strongest wavevector, and the other columns are the largest cell's. χ is from the net moment's mean square with nothing subtracted, so in a cell with a net moment it grows with the cell
T (K)  m, 384 spins  m, 1440 spins  m, 2912 spins  C (k_B a spin)  χ (μB/T a spin)  net moment / saturation  wavevector
26.4   0.850         0.662          0.718          1.15            22.2             0.229                    0 0 0.25
35     0.814         0.645          0.745          1.08            20.3             0.250                    0 0 0.5
46.5   0.780         0.621          0.571          0.94            50.3             0.462                    0 0 0.25
57.5   0.730         0.618          0.563          0.97            33.4             0.418                    0 0 0.25
76.3   0.685         0.607          0.582          1.20            9.12             0.245                    0 0 0.25
94.3   0.615         0.534          0.528          1.33            12.5             0.319                    0 0 0.25
125    0.477         0.399          0.373          2.15            3.41             0.189                    0 0 0.25
155    0.255         0.169          0.128          1.10            0.438            0.074                    0 0 0.25
205    0.183         0.110          0.082          0.35            0.082            0.037                    0 0 0.25
273    0.168         0.096          0.071          0.14            0.0368           0.028                    0 0 0.25

Peaks in that Monte Carlo, polymorph S1685
spins  peak of m's variance (K)  maximum of smoothed C (K)  its height (k_B a spin)
384    38.41                     125                        1.94
1440   19.85                     125                        2.00
2912   87.03                     125                        2.14
peak of m's variance for 8 sets of couplings drawn from the fit's errors, each cooled through half as many temperatures, 384 spins (K): 6.39, 10.8, 11.75, 21.53, 30.23, 16.61, 20.22, 11.76
their standard deviation (K): 7.62
m at the lowest temperature (2 K), from the smallest cell to the largest: 0.934, 0.736, 0.748
the largest cell's strongest wavevector at the 47 temperatures below the peak: 0 0 0.25 at 33; 0 0 0.5 at 11; 0 0 0 at 3
its highest m there: 0.872
changes of that wavevector where m > 0.7: 5.19–5.57 K, [0.0, 0.0, 0.25] to [0.0, 0.0, 0.5]; 6.41–6.88 K, [0.0, 0.0, 0.5] to [0.0, 0.0, 0.25]; 13.96–16.09 K, [0.0, 0.0, 0.25] to [0.0, 0.0, 0.0]; 16.09–19.89 K, [0.0, 0.0, 0.0] to [0.0, 0.0, 0.5]; 20.0–22.91 K, [0.0, 0.0, 0.5] to [0.0, 0.0, 0.25]; 26.4–32.64 K, [0.0, 0.0, 0.25] to [0.0, 0.0, 0.5]

The lowest order after its own relaxation in r²SCAN+U+D4, polymorph S1685
state         atoms  volume (Å³ an atom)  space group  E (eV)        gap (eV)  moments (μB)
lowest order  18     21.049               P1           -58455.72085  0.0       N +0.00,+0.00,-0.14,+0.00,+0.00,-0.14 Mn +4.05,+4.06



Our DFT code, the lowest of the runs with spin–orbit coupling, polymorph S1685. Fully relativistic potentials give this energy a zero of its own
Magnetization: |M| = 9.3526 μB,  M = (+1.1438, +8.9467, -2.4737) μB
E sigma→0 (E₀):  -58370.047819 eV
--- Hubbard shell moments (per corrected site; Tr N in electrons; μ in μ_B) ---
  shell 0 (Mn): Tr N=5.1768  μ_S=(+0.5680, +4.4598, -1.2259)  μ_L=(+0.0002, +0.0001, +0.0003)  μ=(+0.5683, +4.4599, -1.2256)
  shell 1 (Mn): Tr N=5.1773  μ_S=(+0.5677, +4.4584, -1.2247)  μ_L=(+0.0002, -0.0034, +0.0016)  μ=(+0.5678, +4.4550, -1.2230)

### Limits

An order is the lowest only among the collinear ones that were tried, and on the one state of the open shells that they started from. Any temperature is for classical spins with fitted couplings. For an open f shell that isn't half filled, those leave out the shell's large anisotropy, and the temperature is no prediction.

## Charges and bonding of MnSn4HN3 in polymorph S1685

It is one ordered structure, in space group P1.

Bader's analysis divides space at the surfaces across which the electron density has no gradient, so that each nucleus has a basin. The basins were found in the density of all electrons, rebuilt from the projector-augmented waves, with the weights of Yu and Trinkle in critic2. The smooth valence density was then added up in them, since a grid can't resolve the cusps at the nuclei.

The cell has 18 atoms, and these vectors in Å, which fix the axes x, y and z and all fractional coordinates: a₁ = (3.2937, -0.0018, -0.0031); a₂ = (-0.0019, 5.7240, -0.0094); a₃ = (1.5854, 2.7132, 18.7221). The density is that of r²SCAN+rVV10 in VASP at 600 eV, on a 10×6×2 mesh of k-points, and is tabulated on a grid of 60×96×320 points. A Hubbard U − J of 2.4 eV on the d shell of Mn is added, as calculated in VASP for this composition, chosen within the range tried to match HSE06's moment, and the structure is kept as it was relaxed, without a U and with the relaxation's own spins. That relaxation ended with no gap. The spins are in the lowest collinear order that was found for a cell of 18 atoms, with all parallel.

```
       N       E                     dE             d eps       ncg     rms          rms(c)
DAV:   1     0.471180717806E+04    0.47118E+04   -0.40274E+04 39960   0.112E+04
DAV:   2     0.193898333152E+04   -0.27728E+04   -0.24875E+04 37504   0.263E+03
DAV:   3     0.412945299729E+03   -0.15260E+04   -0.14648E+04 45380   0.965E+02
DAV:   4    -0.120571665086E+03   -0.53352E+03   -0.50542E+03 53296   0.829E+02
DAV:   5    -0.284121202556E+03   -0.16355E+03   -0.15315E+03 54448   0.547E+02
DAV:   6    -0.330512540162E+03   -0.46391E+02   -0.44422E+02 55288   0.301E+02    0.420E+01
DAV:   7    -0.282621765076E+03    0.47891E+02   -0.13050E+02 50984   0.240E+02    0.200E+01
DAV:   8    -0.282824766195E+03   -0.20300E+00   -0.74092E+01 54976   0.129E+02    0.164E+01
DAV:   9    -0.284220613560E+03   -0.13958E+01   -0.13155E+01 55296   0.495E+01    0.134E+01
DAV:  10    -0.284689261843E+03   -0.46865E+00   -0.58235E+00 55280   0.297E+01    0.673E+00
DAV:  11    -0.284880279582E+03   -0.19102E+00   -0.25357E+00 55280   0.178E+01    0.462E+00
DAV:  12    -0.284843498347E+03    0.36781E-01   -0.66921E-01 53552   0.155E+01    0.216E+00
DAV:  13    -0.284886055401E+03   -0.42557E-01   -0.18186E-01 54584   0.650E+00    0.960E-01
DAV:  14    -0.284889470210E+03   -0.34148E-02   -0.51053E-02 54880   0.311E+00    0.549E-01
DAV:  15    -0.284888762719E+03    0.70749E-03   -0.24251E-02 53192   0.211E+00    0.247E-01
DAV:  16    -0.284889277032E+03   -0.51431E-03   -0.90890E-03 54448   0.143E+00    0.131E-01
DAV:  17    -0.284889476676E+03   -0.19964E-03   -0.24011E-03 55216   0.695E-01    0.766E-02
DAV:  18    -0.284889466597E+03    0.10078E-04   -0.84430E-04 53760   0.533E-01    0.773E-02
DAV:  19    -0.284889553150E+03   -0.86553E-04   -0.32930E-04 48160   0.203E-01    0.352E-02
DAV:  20    -0.284889584571E+03   -0.31421E-04   -0.12564E-04 42536   0.153E-01    0.199E-02
DAV:  21    -0.284889597286E+03   -0.12715E-04   -0.34312E-05 26640   0.757E-02    0.105E-02
DAV:  22    -0.284889603875E+03   -0.65889E-05   -0.16455E-05 25168   0.595E-02    0.460E-03
DAV:  23    -0.284889602278E+03    0.15972E-05   -0.95108E-06 24920   0.500E-02
   1 F= -.28488960E+03 E0= -.28488050E+03  d E =-.181986E-01  mag=     8.4467
```

This is critic2's table, with the atoms in order of atomic number. Volumes are in bohr³, each of 0.14818 Å³. The last column has the valence electrons in each basin, and the columns cp, ncp and mult, which label the sites, aren't used. Nor are Pop and Lap, the sums of the whole density and its Laplacian, which the cusps spoil.

```
* Integrated atomic properties
# Integrable properties 1 to 4
# Id   cp   ncp   Name  Z   mult     Volume            Pop             Lap          electrons
  1    1    1      H    1   --   3.01403041E+01  5.74575158E-01 -8.86587186E-02  5.72987834E-01
  2    2    2      H    1   --   3.90630087E+01  5.75089088E-01 -1.40585857E-01  5.73547028E-01
  3    3    3      N    7   --   1.32955177E+02  7.06565802E+00  9.84102886E-02  5.02968986E+00
  4    4    4      N    7   --   1.10319938E+02  8.50805881E+00  1.75536181E+00  6.50669800E+00
  5    5    5      N    7   --   9.35823320E+01  8.52707190E+00  2.87200253E-01  6.54463074E+00
  6    6    6      N    7   --   1.28727037E+02  7.06672633E+00 -2.92689056E+00  5.05615235E+00
  7    7    7      N    7   --   1.16926688E+02  8.49616720E+00 -3.67954856E-02  6.50971715E+00
  8    8    8      N    7   --   9.44200952E+01  8.56145771E+00 -4.53739824E-02  6.55385737E+00
  9    9    9      Mn   25  --   7.57449037E+01  2.27926788E+01 -1.60517166E-01  1.36880461E+01
  10   10   10     Mn   25  --   7.49330181E+01  2.32997615E+01 -1.99220425E-01  1.37039546E+01
  11   11   11     Sn   50  --   2.00503376E+02  4.83873955E+01 -1.18026326E-01  1.39670024E+01
  12   12   12     Sn   50  --   1.52654442E+02  6.41841187E+01 -1.02994783E+00  1.29038206E+01
  13   13   13     Sn   50  --   1.80676092E+02  4.81457631E+01  6.25628591E-01  1.35796060E+01
  14   14   14     Sn   50  --   1.89542475E+02  4.95144567E+01 -2.23864796E-01  1.41389067E+01
  15   15   15     Sn   50  --   2.53429553E+02  4.83002418E+01  1.50324356E+00  1.39874157E+01
  16   16   16     Sn   50  --   1.53036381E+02  4.74362972E+01 -5.31327083E-01  1.29118917E+01
  17   17   17     Sn   50  --   1.80776043E+02  4.79941577E+01  1.27123290E+00  1.35809025E+01
  18   18   18     Sn   50  --   1.75304536E+02  4.85295283E+01 -3.98691797E-02  1.41911726E+01
------------------------------------------------------------------------------------------------
  Sum                            2.38273540E+03  4.97959203E+02  2.23158297E-12  1.73999999E+02
```

critic2 took 4.7 s, reading the grids included, with 16 threads (AMD EPYC).

The basins hold 174.000 of the cell's 174 valence electrons, and fill 353.08 of its 353.08 Å³. An atom's charge is the valence count that the calculation gives it, less the electrons N in its basin. Its radius is that of a sphere of the basin's volume.

The moments are sums of VASP's spin density in soft-edged spheres round the atoms, as large as can be without overlapping (radii Mn 0.90 Å). They miss the spin between the spheres, so they can lie below VASP's projected moments.

| Site | Atoms | Fractional position | Valence | N | Charge (e) | Volume (Å³) | Radius (Å) | Moment in a sphere (μB) |
| --- | --- | --- | --- | --- | --- | --- | --- | --- |
| Mn1 | 1 | 0.259 0.888 0.499 | 15 | 13.688 | +1.312 | 11.22 | 1.39 | +3.67 |
| Mn2 | 1 | 0.763 0.385 0.502 | 15 | 13.704 | +1.296 | 11.10 | 1.38 | +3.67 |
| Sn1 | 1 | 0.874 0.314 0.238 | 14 | 13.967 | +0.033 | 29.71 | 1.92 | +0.01 |
| Sn2 | 1 | 0.601 0.574 0.835 | 14 | 12.904 | +1.096 | 22.62 | 1.75 | 0.00 |
| Sn3 | 1 | 0.690 0.986 0.647 | 14 | 13.580 | +0.420 | 26.77 | 1.86 | 0.00 |
| Sn4 | 1 | 0.884 0.777 0.356 | 14 | 14.139 | -0.139 | 28.09 | 1.89 | 0.00 |
| Sn5 | 1 | 0.948 0.837 0.195 | 14 | 13.987 | +0.013 | 37.55 | 2.08 | +0.01 |
| Sn6 | 1 | 0.102 0.076 0.833 | 14 | 12.912 | +1.088 | 22.68 | 1.76 | 0.00 |
| Sn7 | 1 | 0.194 0.486 0.646 | 14 | 13.581 | +0.419 | 26.79 | 1.86 | 0.00 |
| Sn8 | 1 | 0.310 0.276 0.374 | 14 | 14.191 | -0.191 | 25.98 | 1.84 | 0.00 |
| H1 | 1 | 0.049 0.699 0.946 | 1 | 0.573 | +0.427 | 4.47 | 1.02 | 0.00 |
| H2 | 1 | 0.549 0.180 0.946 | 1 | 0.574 | +0.426 | 5.79 | 1.11 | 0.00 |
| N1 | 1 | 0.499 0.366 0.057 | 5 | 5.030 | -0.030 | 19.70 | 1.68 | 0.00 |
| N2 | 1 | 0.075 0.717 0.891 | 5 | 6.507 | -1.507 | 16.35 | 1.57 | 0.00 |
| N3 | 1 | 0.745 0.037 0.530 | 5 | 6.545 | -1.545 | 13.87 | 1.49 | -0.06 |
| N4 | 1 | 0.501 0.560 0.045 | 5 | 5.056 | -0.056 | 19.08 | 1.66 | 0.00 |
| N5 | 1 | 0.575 0.212 0.891 | 5 | 6.510 | -1.510 | 17.33 | 1.61 | 0.00 |
| N6 | 1 | 0.250 0.543 0.529 | 5 | 6.554 | -1.554 | 13.99 | 1.49 | -0.06 |

For an error bar the charges were found again in r²SCAN+U with lighter settings: 500 eV, a 3×2×1 mesh, a grid of 48×80×270 points and no rVV10.

```
* Integrated atomic properties
# Integrable properties 1 to 4
# Id   cp   ncp   Name  Z   mult     Volume            Pop             Lap          electrons
  1    1    1      H    1   --   3.02024881E+01  5.64569388E-01 -1.77182045E-02  5.62886000E-01
  2    2    2      H    1   --   3.92671165E+01  5.63947788E-01  4.78759651E-02  5.62379295E-01
  3    3    3      N    7   --   1.33172415E+02  7.03648725E+00 -2.39781668E-01  5.03789483E+00
  4    4    4      N    7   --   1.10638757E+02  8.48860183E+00  1.90306776E-02  6.52263877E+00
  5    5    5      N    7   --   9.37406224E+01  8.60431579E+00  3.56410496E-01  6.54600615E+00
  6    6    6      N    7   --   1.28313874E+02  7.11620120E+00  3.78496477E-02  5.04239271E+00
  7    7    7      N    7   --   1.16783756E+02  8.51298048E+00  1.46073164E-01  6.52533404E+00
  8    8    8      N    7   --   9.42323317E+01  8.54627140E+00  1.10841124E-01  6.54708913E+00
  9    9    9      Mn   25  --   7.59663399E+01  2.27469071E+01  7.42578932E-01  1.36938946E+01
  10   10   10     Mn   25  --   7.48955602E+01  2.25780494E+01 -2.27357158E-01  1.37031840E+01
  11   11   11     Sn   50  --   1.99663401E+02  4.87896264E+01 -2.30824249E-01  1.39385879E+01
  12   12   12     Sn   50  --   1.51772638E+02  4.77566403E+01  2.13042129E+00  1.28796003E+01
  13   13   13     Sn   50  --   1.81579714E+02  4.92118877E+01 -3.56502934E+00  1.36142924E+01
  14   14   14     Sn   50  --   1.88089665E+02  4.84107617E+01  3.84350850E-01  1.40960335E+01
  15   15   15     Sn   50  --   2.54941735E+02  4.84604061E+01  2.90831533E-01  1.40320680E+01
  16   16   16     Sn   50  --   1.52086984E+02  8.05438892E+01  1.44655849E-01  1.28872616E+01
  17   17   17     Sn   50  --   1.81681942E+02  4.78650639E+01  8.96051728E-01  1.36151738E+01
  18   18   18     Sn   50  --   1.75706062E+02  6.54763871E+01 -1.02626063E+00  1.41932839E+01
------------------------------------------------------------------------------------------------
  Sum                            2.38273540E+03  5.31272994E+02  1.51612056E-12  1.74000001E+02
```

critic2 took 3.2 s, reading the grids included, with 16 threads (AMD EPYC).

The error bar is the size of the change in each element's mean. It covers the settings, but neither the functional nor the choice of how to divide space.

| Element | First run (e) | Lighter settings (e) | ± |
| --- | --- | --- | --- |
| Mn | +1.304 | +1.301 | 0.003 |
| Sn | +0.342 | +0.343 | 0.001 |
| H | +0.427 | +0.437 | 0.011 |
| N | -1.033 | -1.037 | 0.003 |

Hirshfeld's rule divides space otherwise. It shares the density at each point among the atoms in proportion to their free, neutral densities, and usually gives smaller charges. Here it was applied to the smooth valence density of the first run.

```
* Integrated atomic properties
# Integrable properties 1 to 4
# Id   cp   ncp   Name  Z   mult     Volume            Pop             Lap          electrons
  1    1    1      H    1   --   5.11886771E+01  9.37887713E-01  1.08232623E+00  9.32275670E-01
  2    2    2      H    1   --   6.19351200E+01  9.29001440E-01  1.03765648E+00  9.23485926E-01
  3    3    3      N    7   --   1.17561440E+02  7.01825144E+00 -2.56541402E-01  4.98238503E+00
  4    4    4      N    7   --   6.52954826E+01  7.33605788E+00 -2.31438895E+00  5.33176217E+00
  5    5    5      N    7   --   5.47327100E+01  7.32593112E+00 -1.65212187E+00  5.35006634E+00
  6    6    6      N    7   --   1.13335578E+02  6.99297636E+00 -2.77127351E-01  4.98248548E+00
  7    7    7      N    7   --   6.72979094E+01  7.32116235E+00 -2.32325167E+00  5.33184481E+00
  8    8    8      N    7   --   5.49022455E+01  7.35384998E+00 -1.64861710E+00  5.35295990E+00
  9    9    9      Mn   25  --   1.17727595E+02  2.39071722E+01  1.21506499E+00  1.47858002E+01
  10   10   10     Mn   25  --   1.15406339E+02  2.44068317E+01  1.19693793E+00  1.47934544E+01
  11   11   11     Sn   50  --   2.05593564E+02  4.84221920E+01  1.04228288E-01  1.40018090E+01
  12   12   12     Sn   50  --   1.85023340E+02  6.50138318E+01  1.37845763E+00  1.37403575E+01
  13   13   13     Sn   50  --   1.90915246E+02  4.84380024E+01  4.86252790E-01  1.38769719E+01
  14   14   14     Sn   50  --   1.79269914E+02  4.93501485E+01 -3.58914092E-02  1.39783122E+01
  15   15   15     Sn   50  --   2.58016102E+02  4.83529749E+01  1.53379104E-01  1.40401131E+01
  16   16   16     Sn   50  --   1.88145740E+02  4.82573812E+01  1.37582560E+00  1.37398125E+01
  17   17   17     Sn   50  --   1.90769086E+02  4.82823237E+01  4.84896830E-01  1.38743516E+01
  18   18   18     Sn   50  --   1.65619313E+02  4.83132269E+01 -7.08613022E-03  1.39817515E+01
------------------------------------------------------------------------------------------------
  Sum                            2.38273540E+03  4.97959203E+02 -3.51603270E-09  1.73999999E+02
```

critic2 took 10.0 s, reading the grids included, with 16 threads (AMD EPYC).

| Element | Valence | Mean N | Hirshfeld charge (e) | Bader charge (e) |
| --- | --- | --- | --- | --- |
| Mn | 15 | 14.790 | +0.210 | +1.304 |
| Sn | 14 | 13.904 | +0.096 | +0.342 |
| H | 1 | 0.928 | +0.072 | +0.427 |
| N | 5 | 5.222 | -0.222 | -1.033 |

The nominal charges are oxidation states that were assumed with the composition, and not calculated, so they need not be this structure's. Against them the mean Bader charges are Mn +1.30 for +2 (65%), Sn +0.34 for +2 (17%), H +0.43 for -1 (the opposite sign) and N -1.03 for -3 (34%).

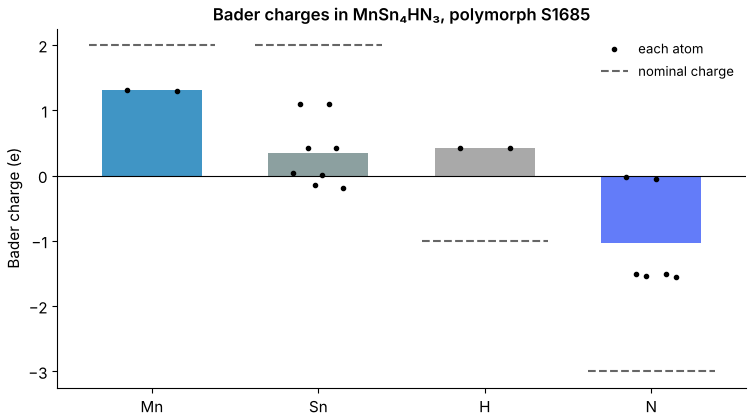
The Bader charge of each atom (dots) and each element's mean (bars), with the assumed nominal charges (dashed).

Neighbours are pairs with no third atom in the sphere that they span, and within 1.2 times either atom's nearest distance, with each distance scaled by the two covalent radii. A contact with under a fifth of the density of the densest one between the same elements is left out, as is one whose line dips twice. Along each pair's straight line the density of all electrons was interpolated, and its least value found. That lies close to the bond critical point of an unbent bond. It is low where closed shells touch, and higher where electrons are shared. Its place divides the distance into two radii.

| Pair | Distance (Å) | In the cell | Least density (e/Å³) | First radius (Å) | Second radius (Å) |
| --- | --- | --- | --- | --- | --- |
| N1–N4 | 1.101 | 1 | 4.767 | 0.55 | 0.55 |
| H1–N2 | 1.020 | 1 | 2.250 | 0.26 | 0.77 |
| H2–N5 | 1.022 | 1 | 2.240 | 0.26 | 0.77 |
| Mn1–N6 | 1.976 | 1 | 0.699 | 0.99 | 0.99 |
| Mn2–N6 | 1.982 | 1 | 0.691 | 0.99 | 0.99 |
| Mn1–N3 | 1.984 | 2 | 0.688 | 0.99 | 0.99 |
| Mn2–N6 | 1.984 | 1 | 0.689 | 0.99 | 0.99 |
| Mn2–N3 | 1.987 | 1 | 0.685 | 0.99 | 0.99 |
| Sn2–N2 | 2.184 | 2 | 0.589 | 1.09 | 1.09 |
| Sn6–N2 | 2.187 | 1 | 0.588 | 1.09 | 1.09 |
| Sn6–N5 | 2.188 | 2 | 0.586 | 1.09 | 1.09 |
| Sn2–N5 | 2.189 | 1 | 0.583 | 1.09 | 1.09 |
| Sn3–N3 | 2.193 | 1 | 0.575 | 1.12 | 1.07 |
| Sn7–N6 | 2.195 | 1 | 0.572 | 1.12 | 1.08 |
| Sn1–Sn5 | 2.963 | 1 | 0.272 | 1.51 | 1.45 |
| Sn1–Sn5 | 2.995 | 1 | 0.263 | 1.53 | 1.47 |
| Sn4–Sn5 | 3.019 | 1 | 0.265 | 1.54 | 1.48 |
| Sn1–Sn8 | 3.035 | 1 | 0.245 | 1.52 | 1.52 |
| Sn1–Sn8 | 3.039 | 1 | 0.240 | 1.52 | 1.52 |
| Sn4–Sn8 | 3.183 | 1 | 0.192 | 1.59 | 1.59 |
| Sn4–Sn8 | 3.255 | 1 | 0.174 | 1.63 | 1.63 |
| Sn1–Sn1 | 3.294 | 1 | 0.166 | 1.65 | 1.65 |
| Sn3–Sn7 | 3.294 | 1 | 0.168 | 1.65 | 1.65 |
| Sn3–Sn3 | 3.294 | 1 | 0.168 | 1.65 | 1.65 |
| Sn4–Sn4 | 3.294 | 1 | 0.160 | 1.65 | 1.65 |
| Sn5–Sn5 | 3.294 | 1 | 0.174 | 1.65 | 1.65 |
| Sn7–Sn7 | 3.294 | 1 | 0.168 | 1.65 | 1.65 |
| Sn8–Sn8 | 3.294 | 1 | 0.161 | 1.65 | 1.65 |
| Sn3–Sn7 | 3.296 | 1 | 0.166 | 1.65 | 1.65 |
| Sn3–Sn7 | 3.305 | 1 | 0.165 | 1.65 | 1.65 |
| Sn3–Sn7 | 3.312 | 1 | 0.162 | 1.66 | 1.66 |
| Sn4–Sn8 | 3.394 | 1 | 0.139 | 1.70 | 1.70 |
| Sn4–Sn8 | 3.466 | 1 | 0.126 | 1.73 | 1.73 |
| Sn1–Sn4 | 3.539 | 1 | 0.122 | 1.77 | 1.77 |
| Mn1–Sn8 | 2.995 | 1 | 0.184 | 1.35 | 1.65 |
| Mn2–Sn8 | 3.033 | 1 | 0.171 | 1.36 | 1.67 |
| Mn2–Sn8 | 3.078 | 1 | 0.160 | 1.39 | 1.69 |
| Mn1–Sn4 | 3.202 | 1 | 0.135 | 1.44 | 1.76 |
| Mn2–Sn4 | 3.300 | 1 | 0.120 | 1.48 | 1.81 |
| Mn1–Sn4 | 3.388 | 1 | 0.104 | 1.52 | 1.86 |

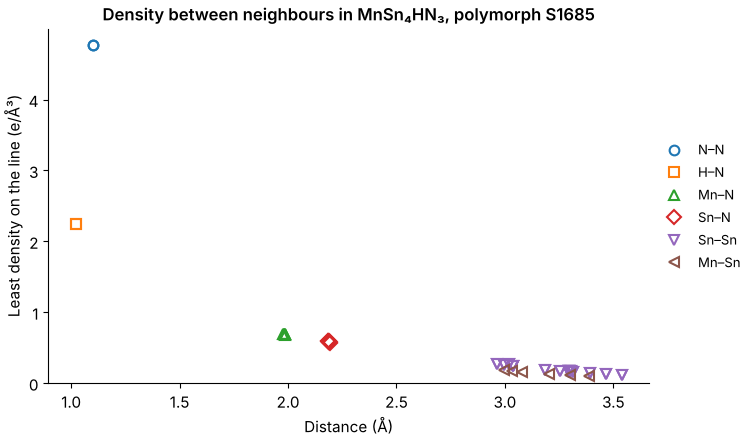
The least electron density on the straight line between each pair of neighbours, against their distance.

This is the density in e/Å³ along the densest contact of each pair of elements, against the share of the way from the first atom to the second.

| Share | N–N, 1.10 Å | H–N, 1.02 Å | Mn–N, 1.98 Å | Sn–N, 2.18 Å | Sn–Sn, 2.96 Å | Mn–Sn, 2.99 Å |
| --- | --- | --- | --- | --- | --- | --- |
| 0.15 | 23.4 | 2.37 | 21.7 | 29.5 | 17.6 | 10.4 |
| 0.20 | 9.32 | 2.28 | 14.3 | 18.5 | 6.4 | 3.71 |
| 0.25 | 5.98 | 2.25 | 7.71 | 9.09 | 2.19 | 1.3 |
| 0.30 | 5.2 | 2.28 | 3.83 | 4.02 | 0.914 | 0.526 |
| 0.35 | 4.98 | 2.35 | 1.94 | 1.85 | 0.508 | 0.278 |
| 0.40 | 4.87 | 2.46 | 1.1 | 0.982 | 0.356 | 0.201 |
| 0.45 | 4.79 | 2.61 | 0.772 | 0.667 | 0.292 | 0.184 |
| 0.50 | 4.77 | 2.8 | 0.699 | 0.59 | 0.272 | 0.197 |
| 0.55 | 4.79 | 3.03 | 0.775 | 0.635 | 0.285 | 0.237 |
| 0.60 | 4.87 | 3.28 | 0.976 | 0.781 | 0.344 | 0.316 |
| 0.65 | 4.98 | 3.59 | 1.31 | 1.05 | 0.491 | 0.475 |
| 0.70 | 5.2 | 4.09 | 1.78 | 1.48 | 0.898 | 0.868 |
| 0.75 | 5.98 | 5.52 | 2.41 | 2.09 | 2.19 | 2.08 |
| 0.80 | 9.32 | 10.6 | 3.17 | 2.9 | 6.41 | 6.1 |
| 0.85 | 23.5 | 29.2 | 4.29 | 3.91 | 17.6 | 17.1 |

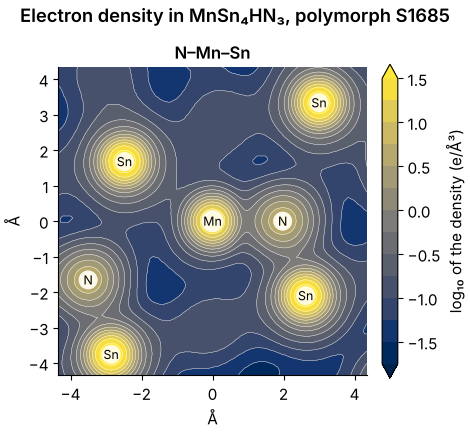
The density of all electrons in a plane through N–Mn–Sn, with contours a quarter of a decade apart. Atoms within 0.35 Å of a plane are labelled.

The electron localisation function, ELF, is near 1 where electrons pair, 0.5 in a uniform gas, and near 0 between closed shells. It was found from the smooth valence orbitals, as the mean of the two spins', on a grid of 20×36×120 points, so it is only qualitative near a nucleus, and means nothing inside the cores. These are its values along the same lines.

| Share | N–N | H–N | Mn–N | Sn–N | Sn–Sn | Mn–Sn |
| --- | --- | --- | --- | --- | --- | --- |
| 0.25 | 0.51 | 0.98 | 0.68 | 0.05 | 0.26 | 0.40 |
| 0.30 | 0.65 | 0.97 | 0.57 | 0.13 | 0.37 | 0.17 |
| 0.35 | 0.76 | 0.96 | 0.38 | 0.22 | 0.38 | 0.13 |
| 0.40 | 0.83 | 0.94 | 0.21 | 0.26 | 0.42 | 0.17 |
| 0.45 | 0.86 | 0.92 | 0.17 | 0.27 | 0.51 | 0.34 |
| 0.50 | 0.87 | 0.88 | 0.29 | 0.34 | 0.55 | 0.48 |
| 0.55 | 0.86 | 0.82 | 0.53 | 0.52 | 0.48 | 0.50 |
| 0.60 | 0.83 | 0.73 | 0.72 | 0.73 | 0.38 | 0.43 |
| 0.65 | 0.77 | 0.62 | 0.83 | 0.84 | 0.35 | 0.40 |
| 0.70 | 0.66 | 0.49 | 0.84 | 0.87 | 0.34 | 0.38 |
| 0.75 | 0.50 | 0.34 | 0.81 | 0.85 | 0.25 | 0.28 |

| Pair | Mean ELF where the density is least |
| --- | --- |
| N–N | 0.87 |
| H–N | 0.98 |
| Mn–N | 0.30 |
| Sn–N | 0.35 |
| Sn–Sn | 0.42 |
| Mn–Sn | 0.31 |

Its maxima above 0.6 that lie over 0.45 Å from every nucleus mark bonding pairs, lone pairs, or the closed outer shell of an anion or a cation. One this close to a heavy atom can lie inside its core. In a void with almost no density the function is unreliable. Those over 0.5 Å beyond the nearest atom's covalent radius aren't listed. This is the highest beside each site.

| Nearest site | ELF | Fractional position | Distance (Å) | Next nearest | Its distance (Å) |
| --- | --- | --- | --- | --- | --- |
| N1 | 0.96 | 0.500 0.250 0.067 | 0.66 | N4 | 1.76 |
| N4 | 0.96 | 0.500 0.694 0.033 | 0.77 | N1 | 1.87 |
| N2 | 0.88 | 0.250 0.667 0.883 | 0.66 | H1 | 1.34 |
| N5 | 0.87 | 0.600 0.333 0.883 | 0.69 | H2 | 1.37 |
| N3 | 0.85 | 0.600 0.000 0.517 | 0.61 | Mn1 | 1.38 |
| N6 | 0.85 | 0.100 0.500 0.517 | 0.63 | Mn2 | 1.36 |
| Sn2 | 0.74 | 0.650 0.611 0.758 | 1.43 | Sn3 | 2.79 |
| Sn6 | 0.73 | 0.100 0.111 0.758 | 1.40 | Sn3 | 2.78 |
| Mn2 | 0.71 | 0.650 0.361 0.492 | 0.46 | N6 | 1.84 |
| Mn1 | 0.71 | 0.250 0.889 0.525 | 0.50 | N3 | 1.85 |
| Sn5 | 0.70 | 0.000 0.889 0.108 | 1.63 | N4 | 2.84 |

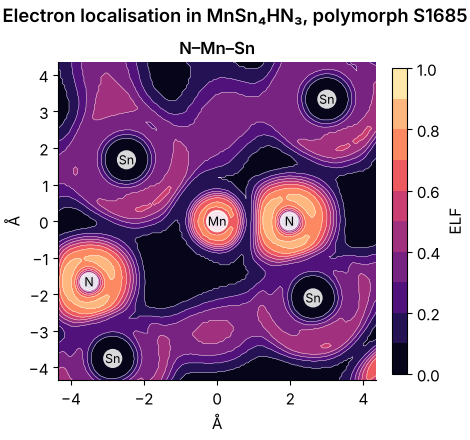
The electron localisation function of the valence electrons in a plane through N–Mn–Sn. Atoms within 0.35 Å of a plane are labelled, and values inside their cores mean nothing. Any specks or ragged edges where the density is low are numerical noise.

VASP averages an electron's electrostatic energy in the smooth density over a small sphere round each nucleus. Between atoms of one element, a lower energy tends to bind the core electrons more tightly. It isn't a core level, which also feels exchange and correlation, and the true shape of the atom's own shells inside its sphere. So calculated core levels can split by more or less. These are VASP's values in eV, with the atoms in order of atomic number.

```
 average (electrostatic) potential at core
       1 -35.1270       2 -35.0708       3-125.8483       4-122.5078       5-121.6485
       6-125.8566       7-122.4797       8-121.6422       9 -94.8999      10 -94.9118
      11 -81.7928      12 -81.8615      13 -81.6538      14 -81.6884      15 -81.5558
      16 -81.8376      17 -81.6669      18 -81.7295
```

| Site | Energy at the core (eV) | Below the element's mean (eV) | Madelung potential of the Bader charges (V) | Of the nominal charges (V) |
| --- | --- | --- | --- | --- |
| Mn1 | -94.900 | -0.01 | -14.78 | +53.54 |
| Mn2 | -94.912 | +0.01 | -14.56 | +53.35 |
| Sn1 | -81.793 | +0.07 | -3.77 | +31.03 |
| Sn2 | -81.862 | +0.14 | -8.56 | -90.80 |
| Sn3 | -81.654 | -0.07 | +2.37 | +25.05 |
| Sn4 | -81.688 | -0.03 | -0.61 | +80.58 |
| Sn5 | -81.556 | -0.17 | -3.87 | +0.20 |
| Sn6 | -81.838 | +0.11 | -8.33 | -88.72 |
| Sn7 | -81.667 | -0.06 | +2.37 | +25.32 |
| Sn8 | -81.730 | +0.01 | +0.27 | +83.20 |
| H1 | -35.127 | +0.03 | -17.44 | -141.89 |
| H2 | -35.071 | -0.03 | -17.39 | -138.14 |
| N1 | -125.848 | +2.52 | -4.77 | -102.21 |
| N2 | -122.508 | -0.82 | +15.49 | -84.72 |
| N3 | -121.648 | -1.68 | +17.91 | +102.76 |
| N4 | -125.857 | +2.53 | -4.46 | -109.38 |
| N5 | -122.480 | -0.85 | +15.48 | -83.35 |
| N6 | -121.642 | -1.69 | +17.96 | +102.81 |

The Madelung potentials are Ewald sums over point charges at the other nuclei. A higher one binds electrons more tightly, but it leaves out the atom's own charge and the shapes of its neighbours, so it need not follow small shifts. Their energy, E = ½ Σ qV, is -4.77 eV per atom with the Bader charges and 31.88 with the nominal ones.

## Thermal expansion and heat capacity of polymorph S1685

The phonons here are calculated in the learned interatomic potential that was used for the structure search.

### Polymorph S1685

The structure (P1, 18 atoms) was taken from DFT and relaxed again in the learned potential, since phonons need a structure at rest in the forces that are used. Its volume went from 19.616 to 19.839 Å³ per atom, a change of 1.1%, and the furthest that an atom moved within the cell was 0.412 Å. The conventional cell is then a = 3.267, b = 5.748 and c = 19.370 Å, with α = 99.9°, β = 94.8° and γ = 90.0°.

The force constants come from moving each of the 18 atoms of the primitive cell by ±0.02 Å along three axes, in a supercell of 2232 atoms whose shortest repeat is 36.5 Å. On a mesh of 22×12×4 wave vectors, which avoids Γ, the frequencies reach 104.07 THz and average 11.54 THz. As interpolated, the lowest is imaginary, at 0.37i THz, and the 0.43% of the modes that are imaginary or under 0.1 THz are left out of every sum.

The softest interpolated modes were calculated again in supercells that hold their wave vectors, which are given in the conventional cell's reciprocal axes.

| q | Atoms in the supercell | Lowest mode as interpolated (THz) | Calculated directly (THz) |
| --- | --- | --- | --- |
| (−1/2, −1/2, 1/2) | 36 | 0.38i | 0.37i |

The harmonic modes give the following.

| T (K) | Heat capacity at a fixed cell (J/(K mol of atoms)) | Vibrational entropy (J/(K mol of atoms)) |
| --- | --- | --- |
| 50 | 9.77 | 7.49 |
| 100 | 14.20 | 15.87 |
| 150 | 16.54 | 22.10 |
| 200 | 18.20 | 27.10 |
| 250 | 19.41 | 31.30 |
| 300 | 20.28 | 34.92 |
| 350 | 20.92 | 38.10 |
| 400 | 21.40 | 40.92 |
| 450 | 21.77 | 43.46 |
| 500 | 22.06 | 45.77 |
| 600 | 22.49 | 49.84 |
| 700 | 22.80 | 53.33 |
| 800 | 23.04 | 56.39 |
| 900 | 23.24 | 59.11 |
| 1000 | 23.40 | 61.57 |

As a test, six supercells were drawn from the harmonic phonons' own distribution of displacements, with zero-point motion. This is the rms force that the harmonic constants miss in them, as a share of the whole, at the first of 100, 300 and 600 K where it passes 40%. The test's supercell is smaller than the phonons', and has harmonic constants of its own. A large share need not shift an element's mean frequency much.

| T (K) | All atoms of S1685 | H | N | Mn | Sn |
| --- | --- | --- | --- | --- | --- |
| 100 | 88% | 42% | 94% | 25% | 30% |

Polymorph S1685's thermal expansion couldn't be calculated. To first order, warming to 300 K would strain it by 1.6% in the mean and 8.3% along one direction, and that theory is used only up to 1.7% and 3%. On the 22×12×4 mesh that gives the expansion, which can miss softer modes between its points, its lowest interpolated branch reaches 0.37i THz, and so soft a branch can make the strains from warming far too large. For these phonons DFT's structure of S1685 was relaxed afresh in the learned potential, which changed it by 1.1% in volume and up to 0.41 Å in an atom's place. The phonons are those of the result, which can differ from the search's structure too. With the force constants interpolated between the supercell's own wave vectors, S1685 has imaginary modes down to 0.38i THz, which are left out of any sum that meets them. At q = (−1/2, −1/2, 1/2) in the conventional cell's reciprocal axes, interpolation gives 0.38i THz, and a supercell that holds that wave vector gives 0.37i THz. So the structure may distort when cold, and values that hang on the lowest modes are unsure. The potential has no spins, so magnetic order, its heat capacity and its coupling to the lattice are left out. In S1685 88% of the rms force at 100 K isn't harmonic, so its values at that temperature and above are rough. No separate long-range electric term is added to the phonons, so the splitting of longitudinal from transverse optical modes is missing at Γ and rough near it. Values above room temperature assume that the phase survives. The electrons' heat capacity is left out.

## Inelastic neutron scattering of polymorph S1685

The phonons here are calculated in the learned interatomic potential that was used for the structure search.

A neutron that creates a phonon loses that phonon's energy, so the scattering at each momentum transfer Q maps the spectrum. For one mode of angular frequency ω and eigenvector e, the strength is |Σ b·exp(−Q·U·Q/2)·(Q·e)/√m|²·(n + 1)·ħ/(2ω). Σ runs over the primitive cell's N atoms, b is the natural element's coherent scattering length in pymatgen's table, U the atom's mean square displacement, m its mass and n the mode's occupation. The dynamical matrix is taken at Q with the atoms' positions in its phases, so e already holds the phase factor through which the atoms interfere. S(Q, E) is the sum of the strengths in an energy bin, averaged over the directions of Q, and divided by N and by the bin's width. Modes under 0.1 THz are left out.

### Polymorph S1685

The phonons are the learned potential's, from a supercell of 2232 atoms. In each of 40 shells of Q, 0.25 1/Å thick, 100 vectors were drawn at random. The table gives S(Q, E) in thousandths of fm² per meV and atom, averaged over ranges of Q in 1/Å. Empty rows are skipped. Below the optical modes the scattering comes from few of the vectors, and is the least sure. Warming fills the low modes, but its thermal factor also weakens every one-phonon line, so the warm spectrum can lie under the cold one at high energies.

| Energy (meV) | 20 K, Q 0 to 2 | 20 K, Q 2 to 4 | 20 K, Q 4 to 6 | 20 K, Q 6 to 8 | 20 K, Q 8 to 10 | 300 K, Q 2 to 10 |
| --- | --- | --- | --- | --- | --- | --- |
| 0.0 to 2.6 | 92.4 | 212.1 | 344.8 | 493.6 | 465.7 | 632.6 |
| 2.6 to 5.2 | 21.0 | 114.3 | 203.9 | 286.4 | 427.6 | 464.8 |
| 5.2 to 7.8 | 11.1 | 104.0 | 214.0 | 330.4 | 430.3 | 351.9 |
| 7.8 to 10.3 | 20.5 | 141.8 | 299.6 | 422.6 | 460.4 | 255.4 |
| 10.3 to 12.9 | 19.4 | 117.5 | 218.0 | 292.0 | 332.1 | 162.2 |
| 12.9 to 15.5 | 7.9 | 38.4 | 89.9 | 137.3 | 201.7 | 109.9 |
| 15.5 to 18.1 | 6.1 | 25.9 | 58.1 | 85.6 | 119.2 | 54.6 |
| 18.1 to 20.7 | 0.5 | 7.1 | 16.2 | 22.7 | 37.2 | 18.9 |
| 20.7 to 23.3 | 0.1 | 0.7 | 1.7 | 2.5 | 4.3 | 1.8 |
| 23.3 to 25.9 | 0.3 | 1.8 | 5.1 | 8.4 | 10.7 | 5.2 |
| 25.9 to 28.5 | 0.4 | 2.5 | 6.0 | 11.0 | 15.8 | 6.7 |
| 28.5 to 31.0 | 0.6 | 2.0 | 6.7 | 10.6 | 15.5 | 6.2 |
| 33.6 to 36.2 | 0.3 | 1.4 | 4.1 | 5.9 | 7.2 | 3.2 |
| 36.2 to 38.8 | 0.9 | 5.7 | 14.9 | 22.5 | 28.2 | 12.2 |
| 38.8 to 41.4 | 1.3 | 5.6 | 18.1 | 24.2 | 44.2 | 14.6 |
| 41.4 to 44.0 | 2.0 | 9.6 | 22.8 | 45.4 | 64.7 | 22.1 |
| 44.0 to 46.6 | 1.0 | 5.4 | 13.8 | 26.2 | 29.9 | 11.7 |
| 46.6 to 49.2 | 1.2 | 20.6 | 63.1 | 99.8 | 146.1 | 53.1 |
| 49.2 to 51.7 | 1.2 | 11.6 | 37.9 | 53.9 | 80.3 | 29.0 |
| 51.7 to 54.3 | 2.5 | 24.5 | 75.9 | 113.0 | 147.2 | 53.9 |
| 54.3 to 56.9 | 0.8 | 9.2 | 26.8 | 32.7 | 46.8 | 16.2 |
| 56.9 to 59.5 | 5.6 | 51.2 | 129.9 | 223.5 | 314.4 | 99.0 |
| 59.5 to 62.1 | 1.4 | 14.2 | 36.0 | 55.6 | 76.5 | 24.8 |
| 62.1 to 64.7 | 0.4 | 6.8 | 13.1 | 15.9 | 28.1 | 7.7 |
| 64.7 to 67.3 | 0.3 | 2.9 | 7.3 | 6.8 | 15.8 | 3.7 |
| 67.3 to 69.9 | 0.1 | 2.0 | 3.3 | 3.3 | 7.4 | 1.9 |
| 69.9 to 72.4 | 0.1 | 0.8 | 1.7 | 2.6 | 3.1 | 1.0 |
| 72.4 to 75.0 | 0.0 | 0.0 | 0.0 | 0.1 | 0.0 | 0.0 |
| 90.6 to 93.1 | 1.0 | 13.2 | 17.9 | 24.5 | 22.7 | 9.7 |
| 93.1 to 95.7 | 2.4 | 16.9 | 29.9 | 35.0 | 38.0 | 14.5 |
| 95.7 to 98.3 | 1.4 | 7.6 | 12.2 | 14.7 | 15.2 | 6.0 |
| 98.3 to 100.9 | 1.7 | 5.8 | 10.1 | 10.9 | 10.4 | 4.7 |
| 100.9 to 103.5 | 4.1 | 14.9 | 25.0 | 32.1 | 28.6 | 12.2 |
| 103.5 to 106.1 | 3.4 | 9.1 | 14.0 | 19.9 | 21.2 | 7.4 |
| 289.8 to 292.4 | 0.3 | 2.5 | 2.8 | 1.4 | 0.8 | 0.0 |
| 426.9 to 429.5 | 0.6 | 2.9 | 6.6 | 13.1 | 11.7 | 2.8 |
| 429.5 to 432.1 | 0.6 | 2.9 | 6.6 | 13.2 | 11.5 | 3.0 |

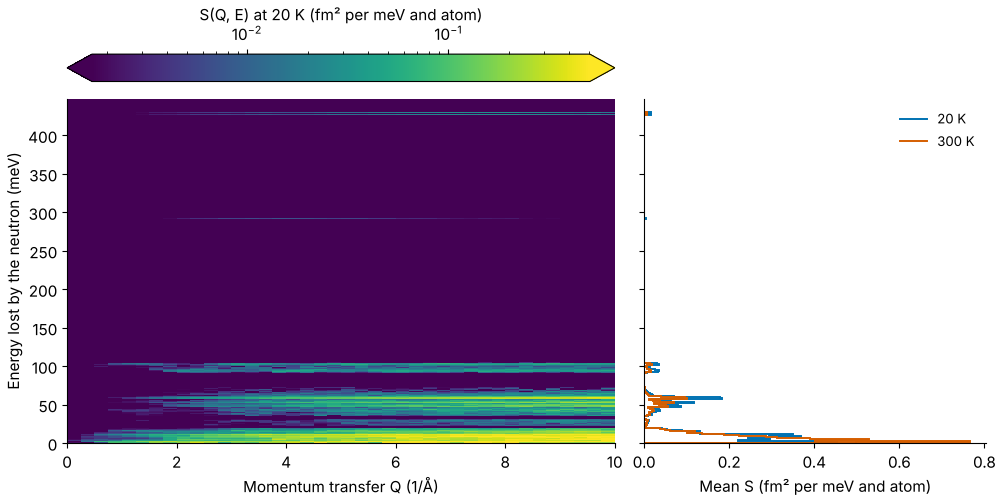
The coherent one-phonon scattering by a powder of S1685 at 20 K (left, on a logarithmic scale), and its mean over Q from 2 to 10 1/Å at two temperatures (right). The speckle comes from sampling 100 vectors in each shell of Q.

These are the peaks of the mean spectrum at 20 K. A peak is a bin, 1.29 meV wide, that stands over three combined standard errors above the dip between it and any higher one. The search starts after the first bin that lies wholly above 0.1 THz, and at most the ten highest are listed. The spectrum is highest at 1.9 meV, with S = 0.4533 ±0.0190, but that bin doesn't pass this test, so the table omits it.

| Energy (meV) | THz | S (fm² per meV and atom) | Standard error of S over ten batches of directions |
| --- | --- | --- | --- |
| 4.5 | 1.09 | 0.2965 | ±0.0088 |
| 8.4 | 2.03 | 0.3686 | ±0.0087 |
| 11.0 | 2.66 | 0.3496 | ±0.0061 |
| 14.9 | 3.60 | 0.1317 | ±0.0026 |
| 42.0 | 10.17 | 0.0366 | ±0.0026 |
| 47.2 | 11.42 | 0.0859 | ±0.0034 |
| 52.4 | 12.67 | 0.1180 | ±0.0033 |
| 57.6 | 13.92 | 0.1822 | ±0.0029 |
| 93.8 | 22.68 | 0.0347 | ±0.0009 |
| 102.9 | 24.87 | 0.0360 | ±0.0010 |

### Limits

As a test, six supercells were drawn from the harmonic phonons' own distribution of displacements, with zero-point motion. This is the rms force that the harmonic constants miss in them, as a share of the whole, at the first of 100, 300 and 600 K where it passes 40%. The test's supercell is smaller than the phonons', and has harmonic constants of its own. A large share need not shift an element's mean frequency much.

| T (K) | All atoms of S1685 | H | N | Mn | Sn |
| --- | --- | --- | --- | --- | --- |
| 100 | 88% | 42% | 94% | 25% | 30% |

The bars cover the sampling alone. Incoherent scattering, absorption, scattering by several phonons and the modes' widths are left out, as is which Q and E an instrument can reach. For these phonons DFT's structure of S1685 was relaxed afresh in the learned potential, which changed it by 1.1% in volume and up to 0.41 Å in an atom's place. The phonons are those of the result, which can differ from the search's structure too. With the force constants interpolated between the supercell's own wave vectors, S1685 has imaginary modes down to 0.38i THz, which are left out of any sum that meets them. At q = (−1/2, −1/2, 1/2) in the conventional cell's reciprocal axes, interpolation gives 0.38i THz, and a supercell that holds that wave vector gives 0.37i THz. So the structure may distort when cold, and values that hang on the lowest modes are unsure. In S1685 88% of the rms force at 100 K isn't harmonic, so its values at that temperature and above are rough. No separate long-range electric term is added to the phonons, so the splitting of longitudinal from transverse optical modes is missing at Γ and rough near it. The potential has no spins, and magnetic scattering is left out. Ordinary hydrogen scatters mostly incoherently, so a measured spectrum would follow its own motion instead.

## Powder patterns and thermal motion of polymorph S1685

DFT here is VASP in r²SCAN+rVV10.

The phonons here are calculated in the learned interatomic potential that was used for the structure search.

A powder pattern is how a laboratory would recognise the phase. The lines' places follow from the cell by Bragg's law, λ = 2d sin θ, and their strengths from the structure factor F = Σ f·exp(−2π² g·U·g)·exp(2πi g·r), summed over the atoms. Here g is the reciprocal vector of length 1/d, r an atom's place, U its tensor of mean square displacements, and f its scattering strength. For X-rays f starts at the atomic number and falls with sin θ/λ, and for neutrons it's a fixed length, which doesn't grow with the atomic number. Both come from standard tables for neutral, natural atoms. The wavelength is set to λ = 1.5406 Å (copper Kα₁) throughout.

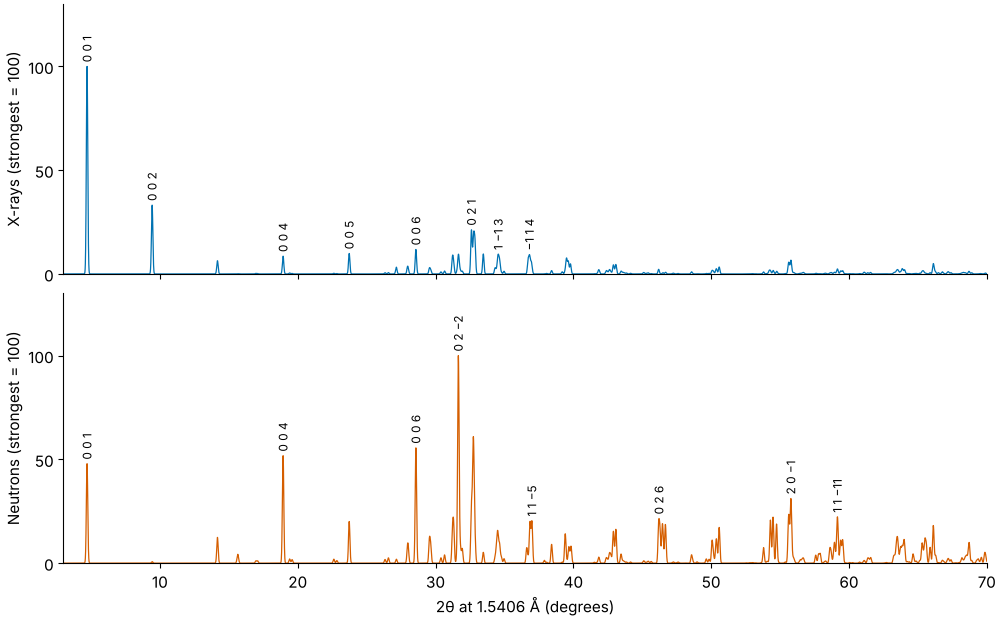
The calculated powder pattern of S1685, for X-rays (top) and neutrons (bottom). Lines are given a full width of 0.12°, and some strong peaks are labelled, in the conventional cell of S1685, by the reflection that adds the most at their top.

### Polymorph S1685

DFT's static cell, in P1, has a = 3.294, b = 5.724 and c = 18.984 Å, with α = 98.1°, β = 94.7° and γ = 90.1°. No thermal expansion could be calculated for it, so that cell is used, and a warm sample's lines would shift.

#### Thermal motion

An atom of mass m has U = Σ E·e·e*/(m·ω²), averaged over the mesh's wave vectors and summed over the branches, where E is a mode's energy with its zero-point part and e the atom's part of its eigenvector. These come from the learned potential's harmonic phonons, on a mesh of 22×12×4. A finite mesh misses a little of the longest waves' motion. At 300 K the distinct sites have the following, in Å², with B = 8π²U for the mean.

| Element and Wyckoff letter | x | y | z | Least U | Middle | Greatest | Mean U | B |
| --- | --- | --- | --- | --- | --- | --- | --- | --- |
| H a | 0.9512 | 0.3007 | 0.9455 | 0.0340 | 0.0449 | 0.0463 | 0.0417 | 3.29 |
| H a | 0.4515 | 0.8201 | 0.9459 | 0.0370 | 0.0432 | 0.0465 | 0.0423 | 3.34 |
| N a | 0.5011 | 0.6340 | 0.0567 | 0.0812 | 0.1134 | 1.2114 | 0.4687 | 37.01 |
| N a | 0.9254 | 0.2831 | 0.8911 | 0.0103 | 0.0105 | 0.0297 | 0.0168 | 1.33 |
| N a | 0.2552 | 0.9629 | 0.5299 | 0.0162 | 0.0170 | 0.0206 | 0.0179 | 1.41 |
| N a | 0.4992 | 0.4401 | 0.0445 | 0.1052 | 0.1122 | 1.2499 | 0.4891 | 38.62 |
| N a | 0.4254 | 0.7876 | 0.8914 | 0.0103 | 0.0107 | 0.0338 | 0.0183 | 1.44 |
| N a | 0.7498 | 0.4567 | 0.5291 | 0.0163 | 0.0167 | 0.0181 | 0.0171 | 1.35 |
| Mn a | 0.7405 | 0.1119 | 0.4986 | 0.0142 | 0.0149 | 0.0244 | 0.0178 | 1.41 |
| Mn a | 0.2374 | 0.6150 | 0.5018 | 0.0143 | 0.0150 | 0.0231 | 0.0175 | 1.38 |
| Sn a | 0.1260 | 0.6858 | 0.2384 | 0.0216 | 0.0258 | 0.0379 | 0.0284 | 2.25 |
| Sn a | 0.3988 | 0.4265 | 0.8348 | 0.0088 | 0.0092 | 0.0304 | 0.0161 | 1.27 |
| Sn a | 0.3104 | 0.0137 | 0.6470 | 0.0197 | 0.0206 | 0.0210 | 0.0205 | 1.62 |
| Sn a | 0.1165 | 0.2226 | 0.3564 | 0.0236 | 0.0268 | 0.0546 | 0.0350 | 2.76 |
| Sn a | 0.0515 | 0.1627 | 0.1953 | 0.0220 | 0.0500 | 0.0955 | 0.0558 | 4.41 |
| Sn a | 0.8979 | 0.9244 | 0.8330 | 0.0091 | 0.0092 | 0.0328 | 0.0170 | 1.34 |
| Sn a | 0.8061 | 0.5139 | 0.6463 | 0.0178 | 0.0200 | 0.0212 | 0.0197 | 1.55 |
| Sn a | 0.6896 | 0.7238 | 0.3745 | 0.0188 | 0.0215 | 0.0227 | 0.0210 | 1.66 |

| T (K) | Mean U of H | Mean U of N | Mean U of Mn | Mean U of Sn |
| --- | --- | --- | --- | --- |
| 0 | 0.0202 | 0.0097 | 0.0027 | 0.0023 |
| 100 | 0.0256 | 0.0589 | 0.0065 | 0.0092 |
| 200 | 0.0333 | 0.1149 | 0.0120 | 0.0179 |
| 300 | 0.0420 | 0.1713 | 0.0176 | 0.0267 |
| 400 | 0.0514 | 0.2279 | 0.0234 | 0.0355 |
| 600 | 0.0714 | 0.3413 | 0.0349 | 0.0532 |
| 900 | 0.1027 | 0.5116 | 0.0523 | 0.0798 |

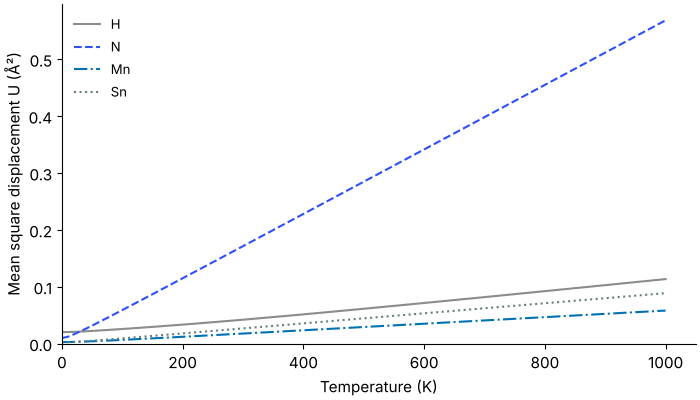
The harmonic mean square displacement along one direction in S1685, averaged over directions and over each element's atoms. What remains at 0 K is zero-point motion.

#### The strongest X-ray line, worked through

For 0 0 1, d = 18.7280 Å, so 2θ = 4.71° and sin θ/λ = 0.0267 per Å. Each element's sum is over its atoms in the calculated cell of 18, and holds their phases and thermal factors.

| Element | f (electrons) | Sum, real part | Imaginary part |
| --- | --- | --- | --- |
| H | 0.99 | 1.881 | −0.668 |
| N | 6.93 | 1.472 | −1.008 |
| Mn | 24.78 | −1.997 | −0.003 |
| Sn | 49.68 | −1.118 | 0.107 |

Adding f times each sum gives |F| = 93.0 electrons. The line's strength is |F|² times the number of equivalent reflections, 2, times the Lorentz and polarisation factor (1 + cos²2θ)/(sin²θ·cos θ) = 1179.2. Neutrons have the same form without the factor 1 + cos²2θ.

#### Lines

From 2θ = 3.1° to 70°, 217 distinct reflections reach 1% of the strongest for X-rays or for neutrons. These are the 150 strongest. Reflections that overlap are listed apart.

| h k l | d (Å) | 2θ (°) | Equivalents | X-ray F (electrons) | X-ray strength (strongest = 100) | Neutron F (fm) | Neutron strength (strongest = 100) |
| --- | --- | --- | --- | --- | --- | --- | --- |
| 0 0 1 | 18.7280 | 4.71 | 2 | 93.0 | 100.0 | 9.6 | 86.2 |
| 0 0 2 | 9.3640 | 9.44 | 2 | 107.5 | 33.2 | 2.3 | 1.3 |
| 0 0 3 | 6.2427 | 14.18 | 2 | 71.2 | 6.4 | 14.6 | 22.4 |
| 0 1 0 | 5.6661 | 15.63 | 2 | 5.3 | 0.0 | 6.7 | 3.9 |
| 0 1 −1 | 5.6500 | 15.67 | 2 | 9.3 | 0.1 | 7.3 | 4.6 |
| 0 0 4 | 4.6820 | 18.94 | 2 | 110.9 | 8.6 | 39.5 | 93.2 |
| 0 1 2 | 4.5692 | 19.41 | 2 | 26.5 | 0.5 | 8.0 | 3.6 |
| 0 1 −3 | 4.5273 | 19.59 | 2 | 19.4 | 0.2 | 7.4 | 3.0 |
| 0 1 3 | 3.9275 | 22.62 | 2 | 25.5 | 0.3 | 9.0 | 3.4 |
| 0 0 5 | 3.7456 | 23.74 | 2 | 150.6 | 9.9 | 30.6 | 36.1 |
| 0 1 4 | 3.3814 | 26.34 | 2 | 41.5 | 0.6 | 10.0 | 3.2 |
| 0 1 −5 | 3.3509 | 26.58 | 2 | 43.7 | 0.7 | 12.2 | 4.6 |
| 1 0 1 | 3.1880 | 27.96 | 2 | 97.4 | 2.9 | 20.1 | 11.4 |
| 1 0 −2 | 3.1815 | 28.02 | 2 | 67.4 | 1.4 | 18.3 | 9.3 |
| 0 0 6 | 3.1213 | 28.57 | 2 | 200.1 | 11.8 | 60.9 | 100.0 |
| 1 0 2 | 3.0198 | 29.56 | 2 | 98.4 | 2.6 | 28.0 | 19.9 |
| 1 0 −3 | 3.0105 | 29.65 | 2 | 79.8 | 1.7 | 23.5 | 13.9 |
| 0 1 5 | 2.9387 | 30.39 | 2 | 62.1 | 1.0 | 13.9 | 4.6 |
| 0 1 −6 | 2.9142 | 30.65 | 2 | 74.5 | 1.4 | 17.4 | 7.1 |
| 0 2 −1 | 2.8619 | 31.23 | 2 | 174.0 | 7.4 | 32.2 | 23.6 |
| 1 −1 0 | 2.8559 | 31.30 | 2 | 87.8 | 1.9 | 22.6 | 11.6 |
| 1 1 −1 | 2.8536 | 31.32 | 2 | 110.3 | 2.9 | 29.8 | 20.1 |
| 0 2 0 | 2.8331 | 31.55 | 2 | 66.7 | 1.1 | 13.9 | 4.3 |
| 0 2 −2 | 2.8250 | 31.65 | 2 | 134.7 | 4.3 | 57.1 | 72.5 |
| 1 1 0 | 2.8246 | 31.65 | 2 | 42.7 | 0.4 | 44.0 | 43.2 |
| −1 1 1 | 2.8238 | 31.66 | 2 | 44.7 | 0.5 | 42.9 | 41.0 |
| 1 −1 1 | 2.8228 | 31.67 | 2 | 124.5 | 3.7 | 30.1 | 20.2 |
| 1 1 −2 | 2.8176 | 31.73 | 2 | 94.4 | 2.1 | 26.4 | 15.4 |
| 1 0 3 | 2.8101 | 31.82 | 2 | 70.6 | 1.2 | 20.8 | 9.5 |
| 1 0 −4 | 2.7997 | 31.94 | 2 | 75.2 | 1.3 | 23.6 | 12.2 |
| 0 2 1 | 2.7442 | 32.60 | 2 | 306.4 | 20.8 | 46.6 | 45.6 |
| 1 1 1 | 2.7361 | 32.70 | 2 | 98.1 | 2.1 | 43.3 | 39.3 |
| −1 1 2 | 2.7326 | 32.75 | 2 | 127.3 | 3.6 | 46.3 | 44.7 |
| 1 −1 2 | 2.7308 | 32.77 | 2 | 233.1 | 11.9 | 30.6 | 19.5 |
| 0 2 −3 | 2.7296 | 32.78 | 2 | 80.0 | 1.4 | 32.7 | 22.3 |
| 1 1 −3 | 2.7233 | 32.86 | 2 | 256.3 | 14.3 | 30.7 | 19.6 |
| 0 0 7 | 2.6754 | 33.47 | 2 | 214.4 | 9.6 | 21.7 | 9.4 |
| 0 2 2 | 2.6110 | 34.32 | 2 | 117.7 | 2.7 | 15.2 | 4.4 |
| 1 1 2 | 2.6036 | 34.42 | 2 | 86.2 | 1.5 | 24.4 | 11.4 |
| −1 1 3 | 2.5982 | 34.49 | 2 | 71.6 | 1.0 | 25.4 | 12.2 |
| 1 −1 3 | 2.5959 | 34.52 | 2 | 168.5 | 5.6 | 25.8 | 12.6 |
| 0 2 −4 | 2.5922 | 34.57 | 2 | 135.7 | 3.6 | 15.1 | 4.3 |
| 1 1 −4 | 2.5872 | 34.64 | 2 | 158.5 | 4.9 | 24.6 | 11.4 |
| 1 0 −5 | 2.5775 | 34.78 | 2 | 58.6 | 0.7 | 16.0 | 4.8 |
| 0 1 −7 | 2.5638 | 34.97 | 2 | 82.3 | 1.3 | 14.5 | 3.9 |
| 0 2 3 | 2.4523 | 36.62 | 2 | 4.8 | 0.0 | 27.4 | 12.8 |
| 1 1 3 | 2.4458 | 36.71 | 2 | 194.5 | 6.5 | 15.5 | 4.1 |
| −1 1 4 | 2.4394 | 36.82 | 2 | 198.5 | 6.7 | 14.7 | 3.7 |
| 1 −1 4 | 2.4369 | 36.85 | 2 | 107.3 | 2.0 | 43.0 | 31.1 |
| 0 2 −5 | 2.4315 | 36.94 | 2 | 163.1 | 4.5 | 20.2 | 6.8 |
| 1 1 −5 | 2.4277 | 37.00 | 2 | 104.6 | 1.8 | 44.0 | 32.4 |
| 1 0 5 | 2.3724 | 37.89 | 2 | 14.9 | 0.0 | 12.3 | 2.4 |
| 0 0 8 | 2.3410 | 38.42 | 2 | 102.5 | 1.6 | 32.3 | 16.3 |
| 0 2 4 | 2.2846 | 39.41 | 2 | 96.6 | 1.4 | 40.9 | 25.0 |
| 1 1 4 | 2.2791 | 39.51 | 2 | 210.5 | 6.4 | 11.4 | 1.9 |
| −1 1 5 | 2.2723 | 39.63 | 2 | 199.9 | 5.8 | 11.7 | 2.0 |
| 1 −1 5 | 2.2698 | 39.68 | 2 | 39.7 | 0.2 | 29.2 | 12.5 |
| 0 2 −6 | 2.2637 | 39.79 | 2 | 181.6 | 4.7 | 18.0 | 4.7 |
| 1 1 −6 | 2.2608 | 39.84 | 2 | 32.8 | 0.2 | 28.0 | 11.4 |
| 1 −2 2 | 2.1280 | 42.44 | 2 | 84.0 | 0.9 | 14.1 | 2.6 |
| 0 2 5 | 2.1195 | 42.62 | 2 | 124.8 | 1.9 | 24.4 | 7.7 |
| 1 1 5 | 2.1150 | 42.72 | 2 | 87.0 | 0.9 | 22.0 | 6.2 |
| −1 1 6 | 2.1082 | 42.86 | 2 | 81.0 | 0.8 | 22.4 | 6.4 |
| 1 −1 6 | 2.1058 | 42.91 | 2 | 178.6 | 3.9 | 42.7 | 23.3 |
| 0 2 −7 | 2.0995 | 43.05 | 2 | 111.9 | 1.5 | 25.6 | 8.3 |
| 1 1 −7 | 2.0974 | 43.09 | 2 | 169.0 | 3.4 | 42.7 | 23.1 |
| 0 0 9 | 2.0809 | 43.45 | 2 | 61.3 | 0.4 | 20.0 | 5.0 |
| 0 2 6 | 1.9638 | 46.19 | 2 | 147.1 | 2.2 | 53.3 | 32.0 |
| 1 1 6 | 1.9600 | 46.28 | 2 | 13.5 | 0.0 | 48.4 | 26.3 |
| −1 1 7 | 1.9536 | 46.44 | 2 | 15.9 | 0.0 | 44.7 | 22.3 |
| 1 −1 7 | 1.9514 | 46.50 | 2 | 78.0 | 0.6 | 39.6 | 17.4 |
| 0 2 −8 | 1.9452 | 46.66 | 2 | 22.0 | 0.0 | 39.2 | 17.0 |
| 1 1 −8 | 1.9437 | 46.70 | 2 | 88.4 | 0.8 | 41.4 | 18.9 |
| 0 0 10 | 1.8728 | 48.57 | 2 | 105.1 | 1.0 | 26.0 | 7.0 |
| 1 0 8 | 1.8349 | 49.65 | 2 | 53.2 | 0.2 | 19.2 | 3.7 |
| 1 0 −9 | 1.8278 | 49.85 | 2 | 44.7 | 0.2 | 17.4 | 3.0 |
| 0 2 7 | 1.8205 | 50.06 | 2 | 131.4 | 1.5 | 43.2 | 18.3 |
| 1 1 7 | 1.8174 | 50.16 | 2 | 111.7 | 1.1 | 26.4 | 6.8 |
| −1 1 8 | 1.8115 | 50.33 | 2 | 102.3 | 0.9 | 27.4 | 7.3 |
| 1 −1 8 | 1.8095 | 50.39 | 2 | 154.8 | 2.0 | 41.8 | 17.0 |
| 0 2 −9 | 1.8036 | 50.57 | 2 | 151.8 | 1.9 | 43.5 | 18.3 |
| 1 1 −9 | 1.8025 | 50.60 | 2 | 137.1 | 1.6 | 38.3 | 14.2 |
| 0 0 11 | 1.7025 | 53.80 | 2 | 115.5 | 1.0 | 39.3 | 13.5 |
| 1 1 8 | 1.6881 | 54.30 | 2 | 133.1 | 1.3 | 64.3 | 35.6 |
| −1 1 9 | 1.6827 | 54.49 | 2 | 144.0 | 1.5 | 67.6 | 39.1 |
| 0 2 −10 | 1.6754 | 54.74 | 2 | 102.0 | 0.7 | 62.1 | 32.7 |
| 1 −3 1 | 1.6516 | 55.60 | 2 | 207.8 | 2.9 | 51.5 | 22.0 |
| 1 3 −2 | 1.6503 | 55.65 | 2 | 224.5 | 3.4 | 54.7 | 24.7 |
| 2 0 −1 | 1.6469 | 55.78 | 2 | 266.4 | 4.7 | 70.3 | 40.7 |
| 1 −3 0 | 1.6461 | 55.80 | 2 | 139.2 | 1.3 | 34.5 | 9.8 |
| 1 3 −1 | 1.6454 | 55.83 | 2 | 115.3 | 0.9 | 30.8 | 7.8 |
| 1 −3 2 | 1.6443 | 55.87 | 2 | 60.7 | 0.2 | 18.7 | 2.9 |
| 1 3 −4 | 1.6224 | 56.69 | 2 | 67.0 | 0.3 | 19.4 | 3.0 |
| 1 3 1 | 1.5996 | 57.58 | 2 | 41.4 | 0.1 | 21.8 | 3.7 |
| −1 3 2 | 1.5991 | 57.59 | 2 | 40.7 | 0.1 | 19.9 | 3.1 |
| 1 −3 4 | 1.5942 | 57.79 | 2 | 9.3 | 0.0 | 22.9 | 4.1 |
| 2 0 2 | 1.5940 | 57.80 | 2 | 41.3 | 0.1 | 20.9 | 3.4 |
| 1 3 −5 | 1.5914 | 57.90 | 2 | 19.0 | 0.0 | 24.3 | 4.6 |
| 2 0 −4 | 1.5907 | 57.93 | 2 | 39.8 | 0.1 | 21.8 | 3.7 |
| 0 2 9 | 1.5740 | 58.60 | 2 | 79.1 | 0.4 | 38.2 | 11.1 |
| 1 1 9 | 1.5718 | 58.69 | 2 | 77.7 | 0.4 | 33.3 | 8.4 |
| −1 1 10 | 1.5669 | 58.89 | 2 | 63.2 | 0.2 | 28.8 | 6.3 |
| 1 −1 10 | 1.5653 | 58.96 | 2 | 105.5 | 0.7 | 44.3 | 14.8 |
| 1 3 2 | 1.5615 | 59.12 | 2 | 93.4 | 0.5 | 36.3 | 9.9 |
| 0 0 12 | 1.5607 | 59.15 | 2 | 65.6 | 0.3 | 24.9 | 4.7 |
| −1 3 3 | 1.5606 | 59.16 | 2 | 98.7 | 0.6 | 37.2 | 10.4 |
| 0 2 −11 | 1.5603 | 59.17 | 2 | 95.0 | 0.5 | 22.3 | 3.7 |
| 1 1 −11 | 1.5597 | 59.19 | 2 | 117.3 | 0.8 | 47.2 | 16.7 |
| 2 0 3 | 1.5556 | 59.36 | 2 | 75.3 | 0.3 | 33.7 | 8.5 |
| 1 −3 5 | 1.5545 | 59.41 | 2 | 144.9 | 1.2 | 41.7 | 13.0 |
| 2 0 −5 | 1.5515 | 59.53 | 2 | 78.7 | 0.4 | 32.3 | 7.8 |
| 1 3 −6 | 1.5514 | 59.54 | 2 | 138.4 | 1.1 | 39.6 | 11.7 |
| 2 0 4 | 1.5099 | 61.35 | 2 | 88.1 | 0.4 | 20.4 | 3.0 |
| 1 −3 6 | 1.5078 | 61.45 | 2 | 37.1 | 0.1 | 19.3 | 2.7 |
| 2 0 −6 | 1.5053 | 61.56 | 2 | 109.7 | 0.6 | 19.8 | 2.8 |
| 0 2 10 | 1.4694 | 63.23 | 2 | 96.5 | 0.5 | 27.4 | 5.1 |
| 1 1 10 | 1.4675 | 63.32 | 2 | 105.5 | 0.6 | 26.9 | 4.9 |
| 1 3 4 | 1.4652 | 63.44 | 2 | 150.3 | 1.1 | 44.1 | 13.2 |
| −1 3 5 | 1.4636 | 63.51 | 2 | 137.4 | 0.9 | 42.2 | 12.0 |
| −1 1 11 | 1.4631 | 63.53 | 2 | 110.4 | 0.6 | 29.0 | 5.7 |
| 1 −1 11 | 1.4617 | 63.61 | 2 | 125.7 | 0.8 | 24.7 | 4.1 |
| 2 0 5 | 1.4591 | 63.73 | 2 | 132.0 | 0.9 | 43.2 | 12.5 |
| 0 2 −12 | 1.4571 | 63.83 | 2 | 63.8 | 0.2 | 24.3 | 4.0 |
| 1 1 −12 | 1.4567 | 63.85 | 2 | 128.3 | 0.8 | 22.7 | 3.5 |
| 1 −3 7 | 1.4561 | 63.88 | 2 | 180.0 | 1.6 | 33.4 | 7.5 |
| 2 0 −7 | 1.4541 | 63.98 | 2 | 125.6 | 0.8 | 46.9 | 14.7 |
| 1 3 −8 | 1.4527 | 64.04 | 2 | 166.7 | 1.4 | 34.1 | 7.8 |
| 0 0 13 | 1.4406 | 64.65 | 2 | 49.7 | 0.1 | 34.5 | 7.9 |
| 2 −2 0 | 1.4280 | 65.29 | 2 | 106.7 | 0.5 | 25.9 | 4.4 |
| 0 4 −1 | 1.4278 | 65.30 | 2 | 85.0 | 0.3 | 40.2 | 10.5 |
| 2 2 −2 | 1.4268 | 65.35 | 2 | 103.1 | 0.5 | 21.7 | 3.1 |
| 0 4 −3 | 1.4257 | 65.41 | 2 | 150.1 | 1.1 | 29.8 | 5.8 |
| 2 −2 1 | 1.4237 | 65.51 | 2 | 73.5 | 0.3 | 48.1 | 14.9 |
| 2 2 −3 | 1.4218 | 65.61 | 2 | 67.6 | 0.2 | 48.3 | 15.1 |
| 0 4 0 | 1.4165 | 65.88 | 2 | 115.0 | 0.6 | 46.3 | 13.7 |
| 0 4 −4 | 1.4125 | 66.10 | 2 | 144.5 | 1.0 | 35.1 | 7.9 |
| 2 2 0 | 1.4123 | 66.11 | 2 | 197.3 | 1.8 | 42.2 | 11.4 |
| −2 2 2 | 1.4119 | 66.13 | 2 | 194.8 | 1.7 | 39.4 | 9.9 |
| 2 −2 2 | 1.4114 | 66.15 | 2 | 58.1 | 0.2 | 28.9 | 5.3 |
| 2 2 −4 | 1.4088 | 66.29 | 2 | 62.8 | 0.2 | 29.4 | 5.5 |
| 1 1 11 | 1.3741 | 68.19 | 2 | 97.4 | 0.4 | 26.5 | 4.3 |
| −1 1 12 | 1.3702 | 68.41 | 2 | 104.6 | 0.5 | 25.7 | 4.0 |
| 2 2 2 | 1.3680 | 68.54 | 2 | 12.7 | 0.0 | 27.3 | 4.5 |
| −2 2 4 | 1.3663 | 68.64 | 2 | 2.9 | 0.0 | 26.3 | 4.2 |
| 0 4 −6 | 1.3648 | 68.72 | 2 | 71.8 | 0.2 | 34.4 | 7.2 |
| 0 2 −13 | 1.3647 | 68.73 | 2 | 72.7 | 0.2 | 31.6 | 6.0 |
| −1 3 7 | 1.3535 | 69.38 | 2 | 33.7 | 0.0 | 24.4 | 3.6 |
| 2 0 7 | 1.3496 | 69.61 | 2 | 51.9 | 0.1 | 28.6 | 4.9 |
| 1 −3 9 | 1.3456 | 69.84 | 2 | 36.7 | 0.1 | 34.2 | 6.9 |
| 2 0 −9 | 1.3443 | 69.92 | 2 | 81.6 | 0.3 | 28.3 | 4.7 |

### Limits

As a test, six supercells were drawn from the harmonic phonons' own distribution of displacements, with zero-point motion. This is the rms force that the harmonic constants miss in them, as a share of the whole, at the first of 100, 300 and 600 K where it passes 40%. The test's supercell is smaller than the phonons', and has harmonic constants of its own. A large share need not shift an element's mean frequency much.

| T (K) | All atoms of S1685 | H | N | Mn | Sn |
| --- | --- | --- | --- | --- | --- |
| 100 | 88% | 42% | 94% | 25% | 30% |

Texture, absorption, anomalous scattering and diffuse scattering are left out. The peaks' angles have no error bar, since the learned potential's relaxed structure is too far from DFT's for their lines to be compared. No thermal expansion could be calculated for S1685, so its cell is the static one, and a warm sample's lines would shift. The neutron pattern is the nuclei's alone, with no magnetic lines. For these phonons DFT's structure of S1685 was relaxed afresh in the learned potential, which changed it by 1.1% in volume and up to 0.41 Å in an atom's place. Only the thermal motion and expansion come from the result, which can differ from the search's structure too. With the force constants interpolated between the supercell's own wave vectors, S1685 has imaginary modes down to 0.38i THz, which are left out of any sum that meets them. At q = (−1/2, −1/2, 1/2) in the conventional cell's reciprocal axes, interpolation gives 0.38i THz, and a supercell that holds that wave vector gives 0.37i THz. So the structure may distort when cold, and values that hang on the lowest modes are unsure. In S1685 88% of the rms force at 100 K isn't harmonic, so its values at that temperature and above are rough. No separate long-range electric term is added to the phonons, so the splitting of longitudinal from transverse optical modes is missing at Γ and rough near it. Ordinary hydrogen gives neutrons a large incoherent background, and the deuteride's strengths would differ. Fluorescence from Mn would raise the background at this wavelength (copper Kα₁).

## Local structure and the atoms' vibrations of polymorph S1685

The phonons here are calculated in the learned interatomic potential that was used for the structure search.

Total scattering and X-ray absorption fine structure see distances between atoms, blurred by vibration. Neighbours tend to move together, so the blur is less than their separate motions would give. For two atoms joined by the unit vector d, the mean square relative displacement is σ² = d·U₁·d + d·U₂·d − 2⟨(d·u₁)(d·u₂)⟩, where U is an atom's own mean square displacement and the last term is summed over all the phonons with their phases.

### Polymorph S1685

The phonons are the learned potential's, from a supercell of 2232 atoms and a mesh of 22×12×4 wave vectors. Distances are those of its static structure, with no thermal expansion.

#### Near contacts

Each row is a set of contacts that symmetry makes equal, in the first shell of its two elements. Two elements are listed if their shortest distance is within 1.25 times the larger of their nearest-neighbour distances. A shell ends at the widest gap in their distances that begins within 1.35 times the shortest. σ² is in Å². The last column is the share of the two atoms' separate motion at 300 K that their moving together removes.

| Pair | Length (Å) | In the primitive cell | σ² at 20 K | σ² at 100 K | σ² at 200 K | σ² at 300 K | σ² at 450 K | σ² at 600 K | Correlation |
| --- | --- | --- | --- | --- | --- | --- | --- | --- | --- |
| H–N | 1.019 | 1 | 0.0052 | 0.0052 | 0.0052 | 0.0052 | 0.0052 | 0.0052 | 92% |
| H–N | 1.021 | 1 | 0.0052 | 0.0052 | 0.0052 | 0.0052 | 0.0052 | 0.0052 | 93% |
| N–N | 1.099 | 1 | 0.0010 | 0.0010 | 0.0010 | 0.0010 | 0.0010 | 0.0010 | 100% |
| Mn–N | 1.988 | 1 | 0.0038 | 0.0039 | 0.0046 | 0.0057 | 0.0076 | 0.0096 | 82% |
| Mn–N | 1.992 | 1 | 0.0039 | 0.0040 | 0.0047 | 0.0058 | 0.0078 | 0.0100 | 82% |
| Mn–N | 2.001 | 1 | 0.0040 | 0.0041 | 0.0049 | 0.0062 | 0.0083 | 0.0106 | 82% |
| Mn–N | 2.002 | 1 | 0.0039 | 0.0040 | 0.0047 | 0.0058 | 0.0078 | 0.0100 | 81% |
| Mn–N | 2.002 | 1 | 0.0038 | 0.0039 | 0.0046 | 0.0056 | 0.0075 | 0.0096 | 82% |
| Mn–N | 2.008 | 1 | 0.0040 | 0.0041 | 0.0049 | 0.0061 | 0.0082 | 0.0105 | 83% |
| Sn–N | 2.141 | 1 | 0.0031 | 0.0032 | 0.0036 | 0.0044 | 0.0057 | 0.0073 | 89% |
| Sn–N | 2.146 | 1 | 0.0032 | 0.0033 | 0.0037 | 0.0044 | 0.0059 | 0.0074 | 88% |
| Sn–N | 2.180 | 2 | 0.0030 | 0.0031 | 0.0035 | 0.0042 | 0.0055 | 0.0069 | 86% |
| Sn–N | 2.181 | 2 | 0.0030 | 0.0031 | 0.0036 | 0.0043 | 0.0056 | 0.0071 | 87% |
| Sn–N | 2.186 | 1 | 0.0030 | 0.0031 | 0.0036 | 0.0043 | 0.0056 | 0.0071 | 86% |
| Sn–N | 2.187 | 1 | 0.0031 | 0.0032 | 0.0036 | 0.0043 | 0.0057 | 0.0072 | 85% |

Where a shell is narrow, a measurement sees its thermal σ² and the static variance of its lengths added together. By kind, and split at any gap of over 0.2 Å, these are:

| Pair | Contacts in the primitive cell | Mean length (Å) | Static variance (Å²) | Thermal σ² at 20 K (Å²) | At 300 K | Range of lengths (Å) | Range of σ² at 300 K |
| --- | --- | --- | --- | --- | --- | --- | --- |
| H–N | 2 | 1.020 | 0.0000 | 0.0052 | 0.0052 | 1.019 to 1.021 | 0.0052 to 0.0052 |
| N–N | 1 | 1.099 | 0.0000 | 0.0010 | 0.0010 | 1.099 to 1.099 | 0.0010 to 0.0010 |
| Mn–N | 6 | 1.999 | 0.0000 | 0.0039 | 0.0059 | 1.988 to 2.008 | 0.0056 to 0.0062 |
| Sn–N | 8 | 2.173 | 0.0003 | 0.0031 | 0.0043 | 2.141 to 2.187 | 0.0042 to 0.0044 |

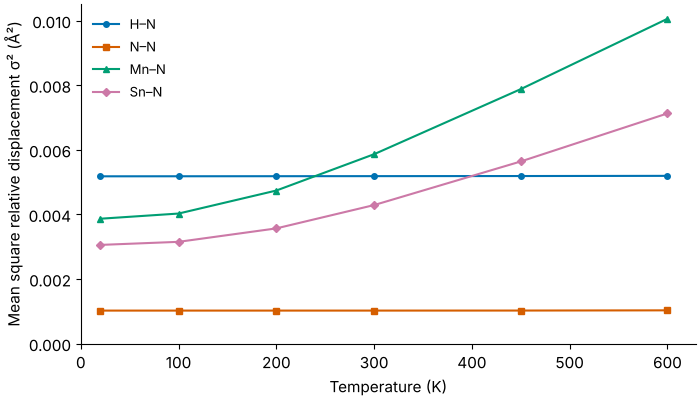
The mean σ² of each kind of near contact in S1685. A stiff bond has a small value that rises slowly.

#### Pair distribution

Every pair within 13.5 Å adds a Gaussian of variance σ² at its distance. With ρᵢⱼ(r) the pairs of two elements per Å and per atom, each counted from both of its atoms, ρ the atoms per Å³ and w an element's weight, G(r) = Σ wᵢ·wⱼ·ρᵢⱼ(r)/(⟨w⟩²·r) − 4πr·ρ. Here ρ = 1/19.839. For X-rays w is taken as the atomic number, and for neutrons it is the natural element's scattering length in pymatgen's table. That length is negative for H and Mn, whose pairs with the other elements give negative peaks. At 300 K, in 1/Å²:

| r (Å) | X-rays | neutrons |
| --- | --- | --- |
| 1.20 | −0.76 | −0.80 |
| 1.30 | −0.82 | −0.83 |
| 1.40 | −0.89 | −0.89 |
| 1.50 | −0.95 | −0.96 |
| 1.60 | −1.01 | −1.03 |
| 1.70 | −1.08 | −1.10 |
| 1.80 | −1.12 | −1.26 |
| 1.90 | −1.02 | −2.33 |
| 2.00 | −0.81 | −3.44 |
| 2.10 | −0.52 | 0.83 |
| 2.20 | −0.35 | 3.50 |
| 2.30 | −1.27 | −0.65 |
| 2.40 | −1.51 | −1.56 |
| 2.50 | −1.56 | −1.64 |
| 2.60 | −1.58 | −1.78 |
| 2.70 | −1.46 | −2.03 |
| 2.80 | −0.84 | −2.07 |
| 2.90 | 0.69 | −1.41 |
| 3.00 | 2.12 | −0.28 |
| 3.10 | 2.98 | 1.34 |
| 3.20 | 5.02 | 4.11 |
| 3.30 | 6.31 | 5.40 |
| 3.40 | 3.94 | 3.10 |
| 3.50 | 0.96 | 0.58 |
| 3.60 | −0.42 | −0.27 |
| 3.70 | −0.62 | 0.00 |
| 3.80 | −0.19 | 1.11 |
| 3.90 | 0.27 | 2.30 |
| 4.00 | 0.17 | 2.10 |
| 4.10 | −0.44 | 0.59 |
| 4.20 | −1.02 | −0.81 |
| 4.30 | −1.26 | −1.54 |
| 4.40 | −1.19 | −1.81 |
| 4.50 | −0.95 | −1.83 |
| 4.60 | −0.72 | −1.65 |
| 4.70 | −0.65 | −1.32 |
| 4.80 | −0.78 | −1.03 |
| 4.90 | −0.92 | −0.96 |
| 5.00 | −0.82 | −0.65 |
| 5.10 | −0.57 | 0.03 |
| 5.20 | −0.52 | −0.20 |
| 5.30 | −0.50 | −1.26 |
| 5.40 | −0.15 | −1.72 |
| 5.50 | 0.68 | −1.15 |
| 5.60 | 1.97 | 0.27 |
| 5.70 | 2.74 | 1.49 |
| 5.80 | 2.04 | 1.60 |
| 5.90 | 0.80 | 1.35 |
| 6.00 | 0.11 | 1.36 |
| 6.10 | −0.11 | 1.22 |
| 6.20 | −0.16 | 0.71 |
| 6.30 | 0.01 | 0.27 |
| 6.40 | 0.64 | 0.54 |
| 6.50 | 1.57 | 1.55 |
| 6.60 | 1.82 | 2.20 |
| 6.70 | 0.88 | 1.86 |
| 6.80 | −0.25 | 1.46 |
| 6.90 | −0.81 | 1.30 |
| 7.00 | −0.94 | 0.56 |
| 7.10 | −0.80 | −0.73 |
| 7.20 | −0.50 | −1.73 |
| 7.30 | −0.25 | −1.97 |
| 7.40 | −0.22 | −1.55 |
| 7.50 | −0.37 | −0.78 |
| 7.60 | −0.58 | −0.13 |
| 7.70 | −0.83 | −0.20 |
| 7.80 | −1.09 | −1.07 |
| 7.90 | −1.25 | −2.01 |
| 8.00 | −1.29 | −2.38 |

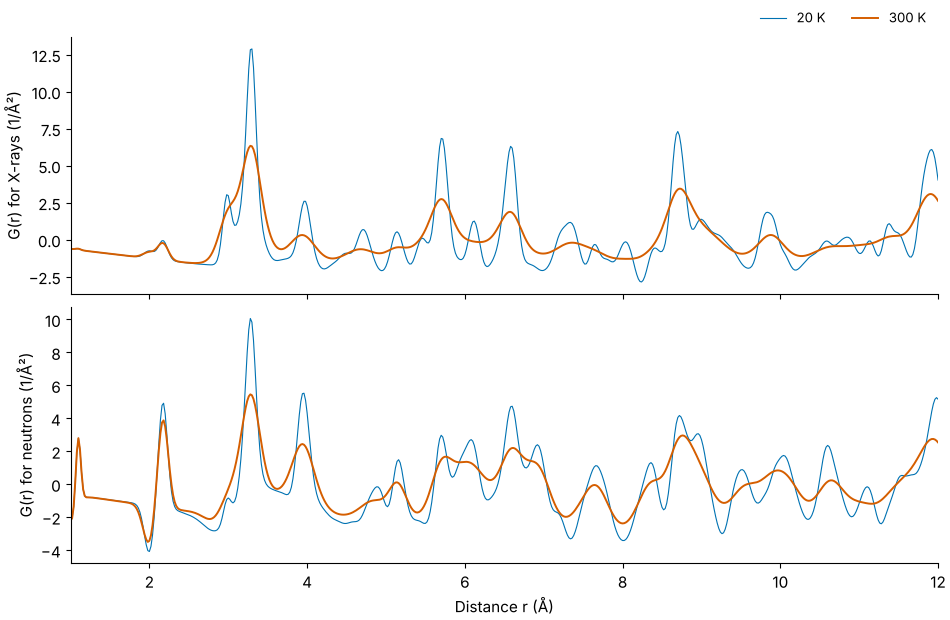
The reduced pair distribution function of S1685 at 20 and 300 K, weighted for X-rays and for neutrons. The peaks' widths come from harmonic vibration alone, with no instrument's blur.

#### Kinetic energies and isotopes

An atom's kinetic energy K is half of its share of every mode's energy, and its mean force constant is its mass times its mean square angular frequency. K exceeds the classical 3kT/2 by an amount that, when hot, goes as the force constant over the mass, so among one element's sites the stiffest draws the heavy isotopes most. Modes too soft to count elsewhere are given their classical energy here. For a nominal isotope one unit heavier than the element's mean mass m, whether or not it has one, ln β = (K/kT − 3/2)/(m + 1), to first order in the mass. For the first site below at 300 K that is (149.808/25.852 − 1.5)/(1.01 + 1) = 2138.87×10⁻³. Between two phases at equilibrium the difference of their 1000 ln β is the vibrational part of the fractionation, per thousand. In the heaviest elements the nucleus's size matters more.

| Element | Atoms | Nearest neighbour (Å) | K at 20 K (meV) | K at 300 K | K at 600 K | Force constant (N/m) | 1000 ln β at 300 K | At 600 K |
| --- | --- | --- | --- | --- | --- | --- | --- | --- |
| H | 1 | 1.019 | 146.200 | 149.808 | 166.845 | 244 | 2138.87 | 860.03 |
| H | 1 | 1.021 | 146.678 | 150.120 | 166.847 | 243 | 2144.87 | 860.04 |
| N | 1 | 1.099 | 42.277 | 69.222 | 101.605 | 768 | 78.47 | 30.99 |
| N | 1 | 1.019 | 48.038 | 59.838 | 90.987 | 404 | 54.28 | 17.31 |
| N | 1 | 2.001 | 36.181 | 50.225 | 83.583 | 136 | 29.50 | 7.77 |
| N | 1 | 1.099 | 41.847 | 69.143 | 101.557 | 767 | 78.27 | 30.93 |
| N | 1 | 1.021 | 47.918 | 59.773 | 90.949 | 402 | 54.12 | 17.26 |
| N | 1 | 1.988 | 36.519 | 50.467 | 83.719 | 139 | 30.13 | 7.94 |
| Mn | 1 | 2.002 | 15.702 | 41.647 | 79.037 | 130 | 1.98 | 0.51 |
| Mn | 1 | 1.988 | 15.739 | 41.709 | 79.072 | 134 | 2.03 | 0.52 |
| Sn | 1 | 2.980 | 7.632 | 39.368 | 77.852 | 56 | 0.19 | 0.05 |
| Sn | 1 | 2.180 | 11.721 | 40.685 | 78.548 | 190 | 0.62 | 0.16 |
| Sn | 1 | 2.141 | 8.118 | 39.583 | 77.967 | 78 | 0.26 | 0.07 |
| Sn | 1 | 2.974 | 7.118 | 39.274 | 77.805 | 47 | 0.16 | 0.04 |
| Sn | 1 | 2.974 | 6.889 | 39.277 | 77.807 | 47 | 0.16 | 0.04 |
| Sn | 1 | 2.181 | 11.762 | 40.687 | 78.550 | 190 | 0.62 | 0.16 |
| Sn | 1 | 2.146 | 8.118 | 39.574 | 77.962 | 77 | 0.26 | 0.07 |
| Sn | 1 | 2.954 | 8.067 | 39.416 | 77.876 | 60 | 0.21 | 0.05 |

### Limits

As a test, six supercells were drawn from the harmonic phonons' own distribution of displacements, with zero-point motion. This is the rms force that the harmonic constants miss in them, as a share of the whole, at the first of 100, 300 and 600 K where it passes 40%. The test's supercell is smaller than the phonons', and has harmonic constants of its own. A large share need not shift an element's mean frequency much.

| T (K) | All atoms of S1685 | H | N | Mn | Sn |
| --- | --- | --- | --- | --- | --- |
| 100 | 88% | 42% | 94% | 25% | 30% |

The motion is harmonic, so the peaks are symmetric. These values have no error bar of their own. For these phonons DFT's structure of S1685 was relaxed afresh in the learned potential, which changed it by 1.1% in volume and up to 0.41 Å in an atom's place. The phonons are those of the result, which can differ from the search's structure too. With the force constants interpolated between the supercell's own wave vectors, S1685 has imaginary modes down to 0.38i THz, which are left out of any sum that meets them. At q = (−1/2, −1/2, 1/2) in the conventional cell's reciprocal axes, interpolation gives 0.38i THz, and a supercell that holds that wave vector gives 0.37i THz. So the structure may distort when cold, and values that hang on the lowest modes are unsure. The potential has no spins, so magnetic order, its heat capacity and its coupling to the lattice are left out. In S1685 88% of the rms force at 100 K isn't harmonic, so its values at that temperature and above are rough. No separate long-range electric term is added to the phonons, so the splitting of longitudinal from transverse optical modes is missing at Γ and rough near it. Hydrogen's ln β is rough, since it is first order in a mass that doubles.

## Optical properties of MnSn4HN3 in polymorph S1685

It is one ordered structure, in space group P1.

#### Set-up

The cell has 18 atoms, and these vectors in Å, which fix the axes x, y and z and all fractional coordinates: a₁ = (3.2937, -0.0018, -0.0031); a₂ = (-0.0019, 5.7240, -0.0094); a₃ = (1.5854, 2.7132, 18.7221). The ground state is that of r²SCAN+rVV10 in VASP, at 600 eV on a 10×6×2 mesh, with 174 valence electrons. A Hubbard U − J of 2.4 eV on the d shell of Mn is added, as calculated in VASP for this composition, chosen within the range tried to match HSE06's moment, and the structure is kept as it was relaxed, without a U and with the relaxation's own spins. That relaxation ended with no gap. The spins are in the lowest collinear order that was found for a cell of 18 atoms, with all parallel.

```
       N       E                     dE             d eps       ncg     rms          rms(c)
DAV:   1     0.471180718060E+04    0.47118E+04   -0.40274E+04 39960   0.112E+04
DAV:   2     0.193898328292E+04   -0.27728E+04   -0.24875E+04 37504   0.263E+03
DAV:   3     0.412945345668E+03   -0.15260E+04   -0.14648E+04 45380   0.965E+02
DAV:   4    -0.120571432102E+03   -0.53352E+03   -0.50542E+03 53296   0.829E+02
DAV:   5    -0.284121037096E+03   -0.16355E+03   -0.15315E+03 54448   0.547E+02
DAV:   6    -0.330512462376E+03   -0.46391E+02   -0.44422E+02 55288   0.301E+02    0.420E+01
DAV:   7    -0.282621626451E+03    0.47891E+02   -0.13050E+02 50984   0.240E+02    0.200E+01
DAV:   8    -0.282824752973E+03   -0.20313E+00   -0.74093E+01 54976   0.129E+02    0.164E+01
DAV:   9    -0.284220605958E+03   -0.13959E+01   -0.13155E+01 55296   0.495E+01    0.134E+01
DAV:  10    -0.284689261499E+03   -0.46866E+00   -0.58237E+00 55280   0.297E+01    0.673E+00
DAV:  11    -0.284880283467E+03   -0.19102E+00   -0.25357E+00 55280   0.178E+01    0.462E+00
DAV:  12    -0.284843539970E+03    0.36743E-01   -0.66966E-01 53568   0.155E+01    0.216E+00
DAV:  13    -0.284886059090E+03   -0.42519E-01   -0.18155E-01 54608   0.650E+00    0.960E-01
DAV:  14    -0.284889468432E+03   -0.34093E-02   -0.51033E-02 54904   0.311E+00    0.549E-01
DAV:  15    -0.284888762339E+03    0.70609E-03   -0.24249E-02 53176   0.211E+00    0.247E-01
DAV:  16    -0.284889277016E+03   -0.51468E-03   -0.90892E-03 54416   0.143E+00    0.131E-01
DAV:  17    -0.284889476684E+03   -0.19967E-03   -0.24017E-03 55216   0.695E-01    0.766E-02
DAV:  18    -0.284889466716E+03    0.99682E-05   -0.84371E-04 53776   0.533E-01    0.772E-02
DAV:  19    -0.284889553143E+03   -0.86427E-04   -0.32943E-04 48168   0.203E-01    0.352E-02
DAV:  20    -0.284889584554E+03   -0.31410E-04   -0.12547E-04 42392   0.153E-01    0.199E-02
DAV:  21    -0.284889597282E+03   -0.12728E-04   -0.34486E-05 26704   0.758E-02    0.106E-02
DAV:  22    -0.284889603899E+03   -0.66176E-05   -0.16462E-05 25168   0.596E-02    0.461E-03
DAV:  23    -0.284889602252E+03    0.16472E-05   -0.94934E-06 24904   0.500E-02
   1 F= -.28488960E+03 E0= -.28488050E+03  d E =-.181986E-01  mag=     8.4467
```

Its density was then held while many empty bands were found on other meshes. ε₂ is the sum of the squared dipoles of all the vertical transitions at each energy, broadened by Gaussians of 0.2 eV, and ε₁ follows from it by the Kramers–Kronig relation. This treats electrons and holes as independent, so it has no excitons, no local fields and no transitions that need a phonon. These are the optical run's main settings.

```
ENCUT = 600
NBANDS = 203
ISMEAR = 0
SIGMA = 0.2
ISPIN = 2
LDAU = True
LDAUL = -1 -1 2 -1
LDAUU = 0.0 0.0 2.4 0.0
METAGGA = R2SCAN
LUSE_VDW = True
BPARAM = 11.95
CPARAM = 0.0093
ICHARG = 11
LOPTICS = True
OMEGAMAX = 120
NEDOS = 12001
CSHIFT = 0.01
```

#### Convergence

Bands cross the Fermi level, so there is no gap, and the free electrons screen light with a plasma energy ωp, which their velocities at the Fermi level set. A run is complete up to its top band's lowest level, measured from the Fermi level, and VASP rounds the number of bands up to suit its processors.

On the 7×4×2 mesh VASP gives this tensor of ωp², in eV²:

```
 plasma frequency squared (from intraband transitions)
      38.870       0.242      -0.037
       0.242      30.983      -0.041
      -0.037      -0.041       0.007
```

On the 8×5×2 mesh VASP gives this tensor of ωp², in eV²:

```
 plasma frequency squared (from intraband transitions)
      28.423       0.347      -0.026
       0.347      24.502      -0.041
      -0.026      -0.041       0.003
```

On the 9×5×2 mesh VASP gives this tensor of ωp², in eV²:

```
 plasma frequency squared (from intraband transitions)
      19.502      -0.339      -0.016
      -0.339      18.030      -0.028
      -0.016      -0.028       0.005
```

| Mesh | Distinct points | Bands | Complete to (eV) | ωp² along x (eV²) | Along y | Along z |
| --- | --- | --- | --- | --- | --- | --- |
| 7×4×2 | 30 | 208 | 23.04 | 38.87 | 30.98 | 0.01 |
| 8×5×2 | 42 | 208 | 23.26 | 28.42 | 24.50 | 0.00 |
| 9×5×2 | 46 | 208 | 23.08 | 19.50 | 18.03 | 0.01 |

A metal's sums are rough, so the meshes are averaged. The free electrons add −ωp² / (ω (ω + iγ)) to the tensor, with an assumed damping γ of 0.1 eV. VASP's mean ωp² is 17.814 eV², whose root is 4.22 eV.

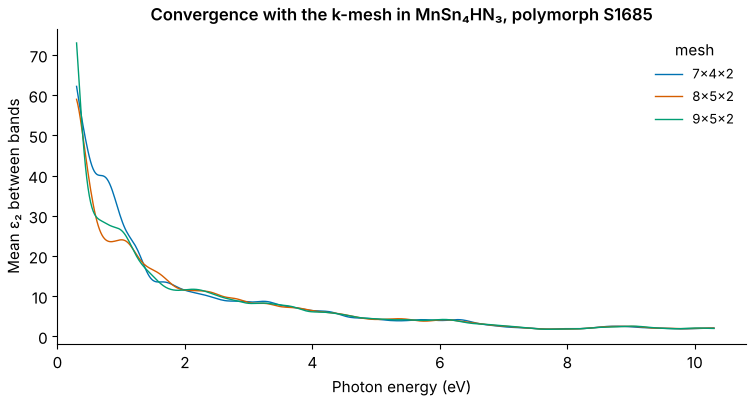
The mean ε₂ of transitions between bands on each k-mesh, as calculated, with no shift and no further smoothing.

#### The spectrum

 These are rows of VASP's imaginary part, every 0.1 eV and then every 0.5, on the 9×5×2 mesh, which has only the transitions between bands.

```
  frequency dependent IMAGINARY DIELECTRIC FUNCTION (independent particle, no local field effects) density-density
     E(ev)      X         Y         Z
    0.100000  108.902438   85.803316    1.181030
    0.200000  135.382862  127.429628    2.019787
    0.300000   98.690796  117.841866    2.439922
    0.400000   58.467262   86.743370    2.750437
    0.500000   40.067387   61.269694    3.427539
    0.600000   38.273990   46.778800    4.664755
    0.700000   41.337158   38.548938    6.036022
    0.800000   42.446720   33.978076    6.864771
    0.900000   41.485809   32.935600    7.030762
    1.000000   39.071997   33.227729    6.943161
    1.100000   34.022020   32.011190    6.898104
    1.200000   27.596605   28.927552    7.004213
    1.300000   22.835036   25.065565    7.443554
    1.400000   20.272875   21.105076    8.331930
    1.500000   18.185569   17.352457    9.383920
    1.600000   15.789989   14.345123   10.060439
    1.700000   14.003507   12.516586   10.100916
    1.800000   13.446286   11.567403    9.809412
    1.900000   13.524192   11.017709    9.841826
    2.000000   13.258371   10.855338   10.622462
    2.100000   12.208542   11.087890   11.856737
    2.200000   10.814041   11.253657   12.870887
    2.300000    9.749230   10.790871   13.355279
    2.400000    9.203301    9.689767   13.408246
    2.500000    8.933689    8.479472   13.158837
    2.600000    8.568679    7.608501   12.838371
    2.700000    7.954347    7.074937   12.748926
    2.800000    7.172487    6.655104   12.819659
    2.900000    6.409238    6.233399   12.825281
    3.000000    5.948695    5.927210   12.793562
    3.100000    5.917314    5.932074   12.764487
    3.200000    6.030375    6.170922   12.657472
    3.300000    5.892714    6.323327   12.467336
    3.400000    5.510799    6.215683   12.317160
    3.500000    5.138778    5.884645   12.414702
    3.600000    4.832237    5.367926   12.740583
    3.700000    4.500333    4.730694   12.792173
    3.800000    4.134274    4.155075   12.217083
    3.900000    3.831725    3.800614   11.410932
    4.000000    3.683339    3.662002   10.978186
    4.100000    3.679029    3.612044   10.897468
    4.200000    3.741475    3.587984   10.668521
    4.300000    3.766949    3.654257   10.105981
    4.400000    3.690606    3.813682    9.389855
    4.500000    3.582979    3.942923    8.568485
    4.600000    3.546280    3.974135    7.633144
    4.700000    3.573577    3.963447    6.757260
    4.800000    3.582544    3.960004    6.140776
    4.900000    3.529746    3.941154    5.881039
    5.000000    3.425181    3.848958    5.907022
    5.100000    3.285359    3.665114    5.974432
    5.200000    3.152511    3.452651    5.970818
    5.300000    3.083838    3.282610    6.032158
    5.400000    3.065800    3.176674    6.190950
    5.500000    3.009929    3.106919    6.271024
    5.600000    2.911578    3.023270    6.213525
    5.700000    2.877029    2.901884    6.174031
    5.800000    2.941199    2.781699    6.274831
    5.900000    3.038446    2.751847    6.470820
    6.000000    3.117699    2.871510    6.577335
    6.100000    3.143254    3.090972    6.362976
    6.200000    3.100489    3.264094    5.769378
    6.300000    3.034684    3.266981    4.999585
    6.400000    2.977454    3.095884    4.339226
    6.500000    2.930689    2.861513    3.937360
    6.600000    2.915596    2.698545    3.731333
    6.700000    2.890200    2.643053    3.554124
    6.800000    2.770215    2.626348    3.318728
    6.900000    2.608233    2.591955    3.061726
    7.000000    2.523034    2.527401    2.832417
    7.100000    2.497394    2.409368    2.647199
    7.200000    2.413923    2.218563    2.501591
    7.300000    2.230779    1.999197    2.381589
    7.400000    2.021234    1.822689    2.264139
    7.500000    1.865421    1.710247    2.120500
    7.600000    1.800391    1.655997    1.960383
    7.700000    1.830830    1.664018    1.827848
    7.800000    1.917291    1.704928    1.752676
    7.900000    1.979214    1.729416    1.748191
    8.000000    1.954530    1.738372    1.816649
    8.100000    1.874975    1.757705    1.937495
    8.200000    1.830745    1.796015    2.098311
    8.300000    1.855455    1.860825    2.307553
    8.400000    1.923057    1.951439    2.528551
    8.500000    2.009453    2.045612    2.672946
    8.600000    2.091412    2.134042    2.685470
    8.700000    2.173087    2.243417    2.598258
    8.800000    2.293688    2.401847    2.504513
    8.900000    2.429797    2.600234    2.445317
    9.000000    2.489792    2.782327    2.365007
    9.100000    2.442294    2.848066    2.235716
    9.200000    2.343707    2.723461    2.106982
    9.300000    2.242846    2.462731    2.015068
    9.400000    2.135360    2.222933    1.948991
    9.500000    2.007248    2.126146    1.874676
    9.600000    1.863287    2.190082    1.767663
    9.700000    1.711355    2.387046    1.643132
    9.800000    1.574219    2.698705    1.549175
    9.900000    1.471580    3.058769    1.517612
   10.000000    1.387288    3.309710    1.522389
   10.100000    1.306749    3.361294    1.514570
   10.200000    1.246066    3.309164    1.489024
   10.300000    1.230670    3.215683    1.480186
   10.500000    1.290936    2.488022    1.642137
   11.000000    0.930573    1.075615    1.287803
   11.500000    1.129931    0.854152    0.948139
   12.000000    1.254989    0.953294    1.009216
   12.500000    1.000204    0.894804    1.344765
   13.000000    0.911737    0.775423    0.742714
   13.500000    0.891944    0.692392    0.695448
   14.000000    0.747869    0.681778    0.653075
   14.500000    0.574202    0.477402    0.640230
   15.000000    0.529214    0.447177    0.723391
   15.500000    0.464933    0.403392    0.644034
   16.000000    0.460917    0.381456    0.565514
   16.500000    0.465234    0.381191    0.499647
   17.000000    0.466340    0.401443    0.512684
   17.500000    0.421321    0.367956    0.464080
   18.000000    0.406473    0.357353    0.444642
   18.500000    0.377569    0.316421    0.387401
   19.000000    0.344002    0.290584    0.353382
   19.500000    0.314269    0.256647    0.324545
   20.000000    0.284266    0.252664    0.290738
   20.500000    0.258607    0.234072    0.257126
   21.000000    0.245059    0.230315    0.244508
   21.500000    0.234391    0.245936    0.252792
   22.000000    0.277541    0.306107    0.303074
   22.500000    0.327697    0.336448    0.327493
   23.000000    0.349802    0.357792    0.318281
```

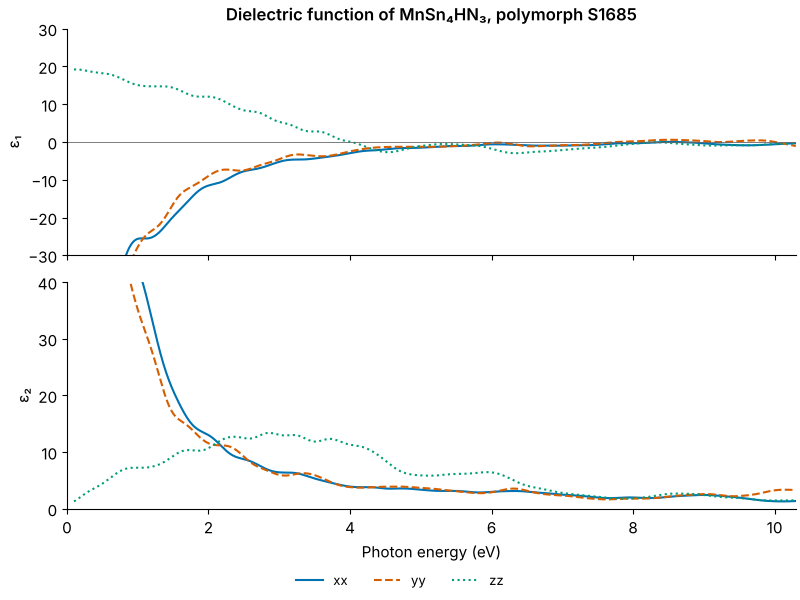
The real (top) and imaginary (bottom) diagonal parts of the dielectric tensor from independent transitions in r²SCAN+rVV10+U, with the free electrons' term. It is drawn from 0.1 eV, with the scales cut.

The table gives the tensor that results, in the axes above, each value as a mean over 0.02 eV. The complex index is n + ik = √ε, the absorption coefficient is α = 4πk/λ, and the reflectance face on is |(√ε − 1)/(√ε + 1)|². In the table n, k and α are those of the mean of the tensor's diagonal, and R is the mean over its three principal polarisations.

| Energy (eV) | ε₁ xx | ε₁ yy | ε₁ zz | ε₂ xx | ε₂ yy | ε₂ zz | n | k | α (1/µm) | R (%) |
| --- | --- | --- | --- | --- | --- | --- | --- | --- | --- | --- |
| 0.2 | -499.52 | -392.56 | 19.11 | 375.41 | 371.44 | 2.15 | 6.798 | 18.363 | 37.22 | 76.2 |
| 0.3 | -247.83 | -205.95 | 18.76 | 173.64 | 195.61 | 3.01 | 4.788 | 12.959 | 39.40 | 74.8 |
| 0.4 | -145.52 | -133.69 | 18.43 | 103.49 | 123.03 | 3.69 | 3.809 | 10.072 | 40.83 | 73.5 |
| 0.5 | -91.50 | -92.77 | 18.22 | 71.65 | 83.20 | 4.42 | 3.267 | 8.126 | 41.18 | 72.0 |
| 0.6 | -59.52 | -65.11 | 17.92 | 57.36 | 61.74 | 5.32 | 3.088 | 6.716 | 40.84 | 70.0 |
| 0.7 | -41.38 | -47.50 | 17.34 | 51.53 | 51.28 | 6.25 | 3.133 | 5.802 | 41.16 | 67.7 |
| 0.8 | -32.02 | -37.71 | 16.50 | 48.26 | 45.07 | 6.93 | 3.170 | 5.272 | 42.75 | 65.9 |
| 0.9 | -27.34 | -31.93 | 15.64 | 45.48 | 39.74 | 7.21 | 3.125 | 4.930 | 44.97 | 64.6 |
| 1.0 | -25.65 | -27.81 | 15.06 | 42.58 | 35.18 | 7.22 | 3.024 | 4.685 | 47.48 | 63.8 |
| 1.1 | -25.55 | -25.05 | 14.79 | 38.57 | 31.48 | 7.24 | 2.869 | 4.491 | 50.06 | 63.4 |
| 1.2 | -25.26 | -23.48 | 14.72 | 33.50 | 27.83 | 7.42 | 2.667 | 4.296 | 52.25 | 63.4 |
| 1.3 | -23.99 | -22.02 | 14.73 | 28.40 | 23.60 | 7.80 | 2.457 | 4.057 | 53.46 | 63.5 |
| 1.4 | -21.96 | -19.56 | 14.69 | 24.11 | 19.52 | 8.46 | 2.301 | 3.773 | 53.54 | 63.3 |
| 1.5 | -19.81 | -16.45 | 14.35 | 20.86 | 16.83 | 9.30 | 2.234 | 3.506 | 53.30 | 62.5 |
| 1.6 | -17.87 | -13.93 | 13.63 | 18.23 | 15.59 | 10.03 | 2.209 | 3.307 | 53.64 | 61.5 |
| 1.7 | -15.91 | -12.49 | 12.75 | 16.01 | 14.71 | 10.35 | 2.172 | 3.152 | 54.31 | 60.5 |
| 1.8 | -13.94 | -11.46 | 12.13 | 14.49 | 13.55 | 10.28 | 2.133 | 2.995 | 54.64 | 59.4 |
| 1.9 | -12.40 | -10.28 | 11.98 | 13.64 | 12.37 | 10.27 | 2.126 | 2.844 | 54.76 | 58.3 |
| 2.0 | -11.54 | -8.99 | 11.99 | 13.00 | 11.55 | 10.70 | 2.150 | 2.733 | 55.39 | 57.4 |
| 2.1 | -11.07 | -7.92 | 11.70 | 12.06 | 11.23 | 11.49 | 2.170 | 2.671 | 56.85 | 56.9 |
| 2.2 | -10.45 | -7.36 | 10.96 | 10.82 | 11.18 | 12.23 | 2.163 | 2.638 | 58.83 | 56.6 |
| 2.3 | -9.49 | -7.36 | 9.97 | 9.74 | 10.97 | 12.64 | 2.128 | 2.612 | 60.89 | 56.3 |
| 2.4 | -8.48 | -7.57 | 9.03 | 9.09 | 10.29 | 12.68 | 2.074 | 2.577 | 62.68 | 56.0 |
| 2.5 | -7.77 | -7.52 | 8.37 | 8.74 | 9.21 | 12.48 | 2.012 | 2.521 | 63.87 | 55.6 |
| 2.6 | -7.38 | -7.02 | 8.10 | 8.35 | 8.14 | 12.40 | 1.969 | 2.445 | 64.43 | 55.2 |
| 2.7 | -7.04 | -6.34 | 7.84 | 7.75 | 7.41 | 12.78 | 1.955 | 2.381 | 65.16 | 54.8 |
| 2.8 | -6.52 | -5.76 | 7.07 | 7.10 | 6.89 | 13.29 | 1.940 | 2.345 | 66.55 | 54.3 |
| 2.9 | -5.87 | -5.22 | 6.04 | 6.64 | 6.38 | 13.34 | 1.906 | 2.305 | 67.76 | 53.3 |
| 3.0 | -5.25 | -4.55 | 5.32 | 6.42 | 5.97 | 13.05 | 1.886 | 2.248 | 68.34 | 51.7 |
| 3.1 | -4.83 | -3.85 | 4.88 | 6.38 | 5.86 | 12.94 | 1.900 | 2.209 | 69.41 | 50.0 |
| 3.2 | -4.67 | -3.40 | 4.22 | 6.34 | 6.04 | 13.01 | 1.908 | 2.218 | 71.95 | 49.2 |
| 3.3 | -4.65 | -3.33 | 3.37 | 6.12 | 6.24 | 12.78 | 1.869 | 2.242 | 75.00 | 49.2 |
| 3.4 | -4.58 | -3.50 | 2.84 | 5.73 | 6.22 | 12.21 | 1.802 | 2.235 | 77.01 | 49.4 |
| 3.5 | -4.38 | -3.71 | 2.78 | 5.33 | 5.93 | 11.85 | 1.752 | 2.199 | 78.01 | 49.5 |
| 3.6 | -4.13 | -3.80 | 2.65 | 4.99 | 5.44 | 12.05 | 1.723 | 2.174 | 79.33 | 49.8 |
| 3.7 | -3.89 | -3.68 | 1.99 | 4.68 | 4.86 | 12.32 | 1.683 | 2.166 | 81.22 | 50.0 |
| 3.8 | -3.62 | -3.36 | 1.08 | 4.38 | 4.35 | 12.15 | 1.623 | 2.144 | 82.59 | 49.6 |
| 3.9 | -3.32 | -2.93 | 0.45 | 4.11 | 4.00 | 11.67 | 1.571 | 2.098 | 82.93 | 48.5 |
| 4.0 | -2.97 | -2.50 | 0.06 | 3.91 | 3.81 | 11.30 | 1.548 | 2.049 | 83.06 | 46.9 |
| 4.1 | -2.63 | -2.12 | -0.42 | 3.81 | 3.73 | 11.11 | 1.538 | 2.022 | 84.02 | 45.3 |
| 4.2 | -2.37 | -1.80 | -1.10 | 3.81 | 3.73 | 10.81 | 1.518 | 2.015 | 85.80 | 44.0 |
| 4.3 | -2.24 | -1.56 | -1.80 | 3.80 | 3.79 | 10.24 | 1.476 | 2.013 | 87.71 | 43.3 |
| 4.4 | -2.14 | -1.43 | -2.36 | 3.69 | 3.86 | 9.44 | 1.418 | 1.997 | 89.04 | 42.9 |
| 4.5 | -1.96 | -1.35 | -2.67 | 3.57 | 3.89 | 8.48 | 1.357 | 1.958 | 89.30 | 42.2 |
| 4.6 | -1.75 | -1.29 | -2.64 | 3.54 | 3.90 | 7.49 | 1.310 | 1.900 | 88.57 | 41.2 |
| 4.7 | -1.64 | -1.27 | -2.28 | 3.57 | 3.90 | 6.70 | 1.285 | 1.839 | 87.58 | 40.1 |
| 4.8 | -1.61 | -1.29 | -1.81 | 3.56 | 3.86 | 6.22 | 1.273 | 1.786 | 86.87 | 39.2 |
| 4.9 | -1.58 | -1.28 | -1.39 | 3.48 | 3.78 | 5.99 | 1.268 | 1.740 | 86.42 | 38.4 |
| 5.0 | -1.52 | -1.27 | -1.08 | 3.36 | 3.70 | 5.88 | 1.268 | 1.702 | 86.25 | 37.6 |
| 5.1 | -1.42 | -1.27 | -0.84 | 3.25 | 3.62 | 5.84 | 1.268 | 1.669 | 86.29 | 36.9 |
| 5.2 | -1.29 | -1.27 | -0.65 | 3.17 | 3.49 | 5.85 | 1.272 | 1.640 | 86.42 | 36.2 |
| 5.3 | -1.16 | -1.24 | -0.53 | 3.14 | 3.35 | 5.96 | 1.282 | 1.619 | 86.95 | 35.6 |
| 5.4 | -1.09 | -1.17 | -0.54 | 3.16 | 3.21 | 6.08 | 1.288 | 1.610 | 88.14 | 35.2 |
| 5.5 | -1.07 | -1.09 | -0.64 | 3.15 | 3.08 | 6.14 | 1.283 | 1.606 | 89.55 | 35.0 |
| 5.6 | -1.07 | -1.00 | -0.72 | 3.07 | 2.96 | 6.16 | 1.272 | 1.596 | 90.59 | 34.8 |
| 5.7 | -1.00 | -0.86 | -0.81 | 2.95 | 2.83 | 6.22 | 1.267 | 1.579 | 91.25 | 34.2 |
| 5.8 | -0.86 | -0.67 | -0.99 | 2.88 | 2.76 | 6.34 | 1.273 | 1.568 | 92.18 | 33.3 |
| 5.9 | -0.71 | -0.44 | -1.32 | 2.89 | 2.77 | 6.44 | 1.283 | 1.572 | 94.02 | 32.5 |
| 6.0 | -0.63 | -0.24 | -1.79 | 2.97 | 2.90 | 6.41 | 1.285 | 1.594 | 96.91 | 32.5 |
| 6.1 | -0.62 | -0.16 | -2.31 | 3.06 | 3.15 | 6.16 | 1.268 | 1.625 | 100.45 | 33.3 |
| 6.2 | -0.66 | -0.27 | -2.73 | 3.10 | 3.41 | 5.69 | 1.230 | 1.654 | 103.95 | 34.7 |
| 6.3 | -0.73 | -0.57 | -2.96 | 3.13 | 3.55 | 5.10 | 1.174 | 1.672 | 106.77 | 36.3 |
| 6.4 | -0.83 | -0.91 | -2.95 | 3.11 | 3.46 | 4.51 | 1.107 | 1.670 | 108.30 | 37.8 |
| 6.5 | -0.92 | -1.12 | -2.79 | 3.03 | 3.18 | 4.07 | 1.042 | 1.643 | 108.21 | 38.5 |
| 6.6 | -0.96 | -1.15 | -2.62 | 2.91 | 2.88 | 3.78 | 0.995 | 1.603 | 107.20 | 38.5 |
| 6.7 | -0.97 | -1.08 | -2.53 | 2.81 | 2.66 | 3.54 | 0.960 | 1.564 | 106.24 | 38.3 |
| 6.8 | -0.99 | -0.99 | -2.44 | 2.72 | 2.51 | 3.27 | 0.927 | 1.528 | 105.29 | 38.0 |
| 6.9 | -0.99 | -0.91 | -2.31 | 2.60 | 2.41 | 3.01 | 0.898 | 1.487 | 103.99 | 37.6 |
| 7.0 | -0.96 | -0.87 | -2.14 | 2.48 | 2.33 | 2.79 | 0.877 | 1.446 | 102.57 | 37.0 |
| 7.1 | -0.91 | -0.85 | -1.98 | 2.40 | 2.23 | 2.63 | 0.859 | 1.408 | 101.36 | 36.5 |
| 7.2 | -0.89 | -0.82 | -1.83 | 2.33 | 2.09 | 2.49 | 0.839 | 1.372 | 100.15 | 35.9 |
| 7.3 | -0.88 | -0.73 | -1.69 | 2.23 | 1.93 | 2.37 | 0.818 | 1.332 | 98.52 | 35.2 |
| 7.4 | -0.84 | -0.60 | -1.58 | 2.11 | 1.80 | 2.26 | 0.800 | 1.284 | 96.30 | 34.2 |
| 7.5 | -0.75 | -0.45 | -1.46 | 1.98 | 1.71 | 2.12 | 0.788 | 1.228 | 93.37 | 32.6 |
| 7.6 | -0.62 | -0.27 | -1.31 | 1.89 | 1.66 | 1.98 | 0.790 | 1.165 | 89.75 | 30.4 |
| 7.7 | -0.46 | -0.10 | -1.11 | 1.87 | 1.67 | 1.86 | 0.814 | 1.105 | 86.24 | 27.8 |
| 7.8 | -0.35 | 0.03 | -0.89 | 1.92 | 1.73 | 1.80 | 0.854 | 1.065 | 84.18 | 25.6 |
| 7.9 | -0.32 | 0.09 | -0.68 | 1.98 | 1.78 | 1.80 | 0.888 | 1.045 | 83.64 | 24.0 |
| 8.0 | -0.33 | 0.15 | -0.49 | 1.99 | 1.79 | 1.84 | 0.912 | 1.028 | 83.32 | 22.8 |
| 8.1 | -0.31 | 0.23 | -0.31 | 1.93 | 1.79 | 1.92 | 0.937 | 1.004 | 82.44 | 21.4 |
| 8.2 | -0.22 | 0.33 | -0.16 | 1.89 | 1.81 | 2.06 | 0.976 | 0.984 | 81.76 | 20.0 |
| 8.3 | -0.11 | 0.45 | -0.08 | 1.90 | 1.88 | 2.25 | 1.025 | 0.981 | 82.54 | 19.2 |
| 8.4 | -0.02 | 0.55 | -0.10 | 1.98 | 1.99 | 2.47 | 1.070 | 1.002 | 85.31 | 19.2 |
| 8.5 | 0.02 | 0.58 | -0.23 | 2.09 | 2.14 | 2.62 | 1.099 | 1.040 | 89.59 | 20.0 |
| 8.6 | 0.00 | 0.56 | -0.40 | 2.20 | 2.28 | 2.68 | 1.105 | 1.081 | 94.21 | 21.2 |
| 8.7 | -0.06 | 0.50 | -0.55 | 2.28 | 2.38 | 2.67 | 1.097 | 1.114 | 98.24 | 22.4 |
| 8.8 | -0.13 | 0.43 | -0.68 | 2.35 | 2.46 | 2.62 | 1.085 | 1.141 | 101.76 | 23.5 |
| 8.9 | -0.22 | 0.35 | -0.80 | 2.41 | 2.53 | 2.55 | 1.068 | 1.168 | 105.35 | 24.7 |
| 9.0 | -0.36 | 0.23 | -0.91 | 2.43 | 2.58 | 2.42 | 1.039 | 1.194 | 108.88 | 26.1 |
| 9.1 | -0.51 | 0.08 | -0.96 | 2.40 | 2.56 | 2.26 | 0.997 | 1.207 | 111.36 | 27.4 |
| 9.2 | -0.64 | -0.03 | -0.94 | 2.31 | 2.43 | 2.12 | 0.952 | 1.201 | 112.02 | 28.1 |
| 9.3 | -0.73 | -0.01 | -0.90 | 2.21 | 2.28 | 2.02 | 0.919 | 1.179 | 111.15 | 28.1 |
| 9.4 | -0.80 | 0.12 | -0.87 | 2.09 | 2.20 | 1.95 | 0.902 | 1.155 | 110.01 | 27.9 |
| 9.5 | -0.87 | 0.25 | -0.87 | 1.96 | 2.24 | 1.89 | 0.892 | 1.137 | 109.49 | 28.0 |
| 9.6 | -0.89 | 0.35 | -0.89 | 1.80 | 2.35 | 1.79 | 0.882 | 1.121 | 109.11 | 28.5 |
| 9.7 | -0.88 | 0.41 | -0.87 | 1.63 | 2.50 | 1.65 | 0.877 | 1.101 | 108.22 | 28.9 |
| 9.8 | -0.81 | 0.42 | -0.78 | 1.49 | 2.74 | 1.53 | 0.886 | 1.082 | 107.48 | 28.8 |
| 9.9 | -0.71 | 0.30 | -0.65 | 1.38 | 3.02 | 1.46 | 0.904 | 1.081 | 108.50 | 28.4 |
| 10.0 | -0.60 | 0.02 | -0.54 | 1.32 | 3.25 | 1.46 | 0.913 | 1.099 | 111.41 | 28.0 |
| 10.1 | -0.50 | -0.34 | -0.47 | 1.29 | 3.34 | 1.47 | 0.908 | 1.121 | 114.80 | 27.7 |
| 10.2 | -0.41 | -0.69 | -0.41 | 1.31 | 3.35 | 1.48 | 0.895 | 1.143 | 118.14 | 27.6 |
| 10.5 | -0.44 | -1.83 | -0.25 | 1.42 | 2.52 | 1.67 | 0.778 | 1.203 | 127.99 | 31.0 |
| 11.0 | -0.34 | -1.25 | -0.77 | 0.95 | 1.11 | 1.28 | 0.536 | 1.037 | 115.60 | 36.9 |
| 11.5 | 0.09 | -0.58 | -0.38 | 1.09 | 0.85 | 0.96 | 0.600 | 0.806 | 93.95 | 26.5 |
| 12.0 | -0.12 | -0.39 | -0.06 | 1.21 | 0.97 | 0.98 | 0.664 | 0.793 | 96.40 | 22.2 |
| 12.5 | -0.18 | -0.33 | -0.30 | 1.01 | 0.89 | 1.37 | 0.653 | 0.835 | 105.78 | 24.2 |
| 13.0 | -0.01 | -0.25 | -0.31 | 0.94 | 0.78 | 0.74 | 0.570 | 0.719 | 94.70 | 24.2 |
| 13.5 | -0.16 | -0.09 | -0.06 | 0.85 | 0.68 | 0.68 | 0.566 | 0.651 | 89.05 | 21.3 |
| 14.0 | -0.04 | -0.18 | 0.06 | 0.75 | 0.70 | 0.66 | 0.573 | 0.615 | 87.31 | 19.7 |
| 14.5 | 0.02 | -0.05 | 0.16 | 0.58 | 0.47 | 0.65 | 0.553 | 0.515 | 75.64 | 18.1 |
| 15.0 | 0.08 | 0.06 | 0.20 | 0.53 | 0.45 | 0.73 | 0.589 | 0.483 | 73.40 | 15.2 |
| 15.5 | 0.20 | 0.17 | 0.14 | 0.46 | 0.40 | 0.65 | 0.592 | 0.425 | 66.73 | 12.9 |
| 16.0 | 0.30 | 0.25 | 0.16 | 0.47 | 0.38 | 0.56 | 0.617 | 0.382 | 61.98 | 10.7 |
| 16.5 | 0.31 | 0.32 | 0.25 | 0.47 | 0.39 | 0.50 | 0.645 | 0.352 | 58.91 | 8.9 |
| 17.0 | 0.34 | 0.35 | 0.30 | 0.47 | 0.39 | 0.50 | 0.668 | 0.342 | 58.86 | 7.8 |
| 17.5 | 0.37 | 0.37 | 0.31 | 0.44 | 0.37 | 0.47 | 0.671 | 0.318 | 56.47 | 7.2 |
| 18.0 | 0.37 | 0.40 | 0.32 | 0.41 | 0.35 | 0.45 | 0.673 | 0.300 | 54.65 | 6.8 |
| 18.5 | 0.41 | 0.43 | 0.34 | 0.38 | 0.32 | 0.39 | 0.682 | 0.267 | 50.00 | 6.0 |
| 19.0 | 0.42 | 0.45 | 0.38 | 0.34 | 0.28 | 0.35 | 0.688 | 0.236 | 45.38 | 5.3 |
| 19.5 | 0.46 | 0.51 | 0.43 | 0.31 | 0.26 | 0.32 | 0.712 | 0.207 | 41.01 | 4.3 |
| 20.0 | 0.50 | 0.55 | 0.46 | 0.28 | 0.25 | 0.29 | 0.735 | 0.186 | 37.62 | 3.5 |
| 20.5 | 0.54 | 0.60 | 0.51 | 0.26 | 0.24 | 0.26 | 0.760 | 0.166 | 34.49 | 2.8 |
| 21.0 | 0.59 | 0.65 | 0.57 | 0.24 | 0.23 | 0.25 | 0.791 | 0.152 | 32.30 | 2.1 |
| 21.5 | 0.64 | 0.71 | 0.64 | 0.23 | 0.25 | 0.25 | 0.828 | 0.147 | 31.97 | 1.5 |
| 22.0 | 0.71 | 0.75 | 0.67 | 0.27 | 0.31 | 0.30 | 0.861 | 0.170 | 38.01 | 1.4 |
| 22.5 | 0.71 | 0.73 | 0.67 | 0.33 | 0.34 | 0.33 | 0.863 | 0.193 | 44.03 | 1.6 |
| 23.0 | 0.69 | 0.72 | 0.67 | 0.35 | 0.36 | 0.34 | 0.859 | 0.204 | 47.49 | 1.8 |

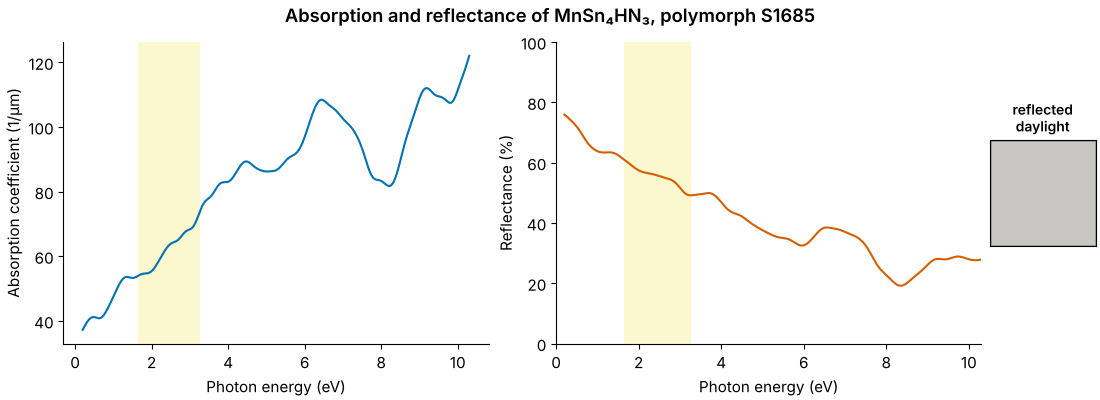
The absorption coefficient of the mean permittivity (left), and the reflectance face on as a mean over polarisations, smoothed by 0.05 eV (middle). Yellow marks the visible range. The square is the colour of reflected daylight.

Reflected daylight has the CIELAB coordinates L* 80, a* 0, b* 2, which is light grey.

These are the most prominent peaks of the mean ε₂ between bands below 10 eV, after smoothing by 0.1 eV.

| Energy (eV) | ε₂ |
| --- | --- |
| 8.88 | 2.47 |

#### Energy loss and films

A fast electron loses energy in proportion to −Im(1/ε), which peaks at a plasmon, where ε₁ passes through zero. A peak at which ε₁ stays far from zero comes from transitions between bands, and the main plasmon can lie above the range shown. Local fields, which are left out, move such peaks.

A free-standing film of thickness d passes the share |(1 − r²) e^(iδ) / (1 − r² e^(2iδ))|² of the light, with r = (√ε − 1)/(√ε + 1) and δ = 2π √ε d/λ. The table gives it in %, for the mean permittivity.

| Wavelength (nm) | 5 nm | 20 nm | 50 nm |
| --- | --- | --- | --- |
| 193 | 57.5 | 13.0 | 0.6 |
| 248 | 60.6 | 17.6 | 1.5 |
| 355 | 54.9 | 15.1 | 1.7 |
| 405 | 56.5 | 17.0 | 2.4 |
| 486 | 57.0 | 17.4 | 2.8 |
| 589 | 58.0 | 18.5 | 3.5 |
| 656 | 59.5 | 19.5 | 3.8 |
| 1064 | 53.5 | 14.9 | 2.8 |
| 1550 | 54.6 | 15.8 | 3.3 |
| 2500 | 52.0 | 12.6 | 2.3 |

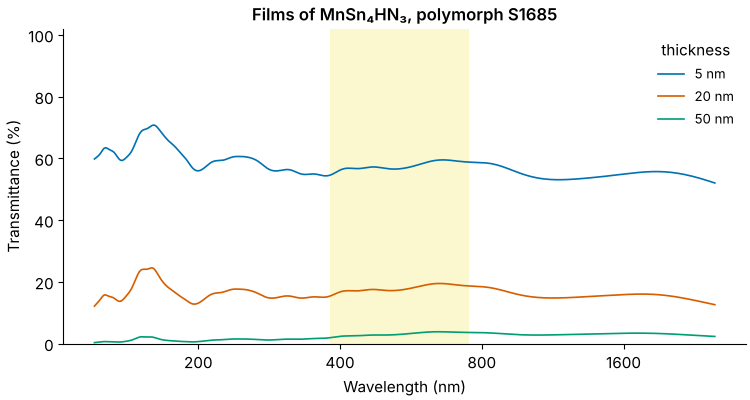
The transmittance of free-standing films of fine grains. Yellow marks the visible range.

#### Error bars

Each value was found again on each mesh alone. Its error bar is their standard deviation. The meshes are close to each other, and all have the same count along a₃, so that covers only part of the sampling's error, and not the smearing, the functional or the assumed damping.

|  | Value | 7×4×2 | 8×5×2 | 9×5×2 | ± |
| --- | --- | --- | --- | --- | --- |
| Plasma edge along x, where ε₁ first rises through zero (eV) | 8.43 | 14.69 | 8.41 | 8.26 | 3.67 |
| Plasma edge along y, where ε₁ first rises through zero (eV) | 7.77 | 7.96 | 7.78 | 7.72 | 0.13 |
| Plasma energy of the free electrons, as a root mean square (eV) | 4.22 | 4.83 | 4.20 | 3.54 | 0.64 |
| Greatest principal plasma energy (eV) | 5.38 | 6.24 | 5.33 | 4.42 | 0.91 |
| Reflectance at 193 nm (%) | 38.0 | 40.3 | 37.2 | 36.4 | 2.1 |
| Reflectance at 450 nm (%) | 54.5 | 56.9 | 54.8 | 51.7 | 2.6 |
| Reflectance at 589 nm (%) | 56.8 | 60.1 | 56.1 | 53.7 | 3.2 |
| Reflectance at 1550 nm (%) | 65.9 | 68.6 | 65.3 | 62.8 | 2.9 |

#### Limits

The filling is smeared by 0.2 eV, which lowers the plasma energy of a band not much wider than that. The error bars don't cover it.

Along an axis with only two k-points symmetry can cancel the velocity, so VASP's plasma energy along it is probably too low, and a value near zero isn't a result.

The plasma energy isn't converged with the k-mesh, and so neither is the infrared.

n, k, α, the loss function and the films use the plain mean of ε, which is rough wherever ε₁ has unlike signs along the axes.



Further known sources of error: the limited number of empty bands.
